# Simulated properties of RbXeF3, polymorph S3

The nominal charges in RbXeF3 are Rb +1, Xe +2 and F -1. A structure search gave the polymorphs and their orderings their names. “The learned potential” is the interatomic potential of that search. Our DFT code, like VASP, is a plane-wave DFT code. These logs supplement a report on the compound, whose other calculations supply the inputs that aren't derived here.

S3, an ordered state, as relaxed in r²SCAN+rVV10 with no U, in fractional coordinates:
C2/m; a 26.615, b 3.938, c 8.106, α 90.0, β 90.6, γ 90.0
Rb 4i 0.195 0.000 0.622
Rb 4i 0.296 0.500 0.873
Xe 4i 0.434 0.500 0.129
Xe 4i 0.071 0.500 0.374
F 4i 0.194 0.500 0.876
F 4i 0.300 0.000 0.629
F 4i 0.030 0.000 0.652
F 4i 0.391 0.000 0.410
F 4i 0.030 0.500 0.162
F 4i 0.101 0.000 0.093
Rb has 6 or 7 F at 2.74–3.03 Å; Xe has 2 F at 2.01–2.02 Å.
By those neighbours, the Rb polyhedra share corners, edges and faces with one another and form sheets; no two Xe share an anion. All the bonds between cations and anions together form sheets.

A calculation below may use another cell or other axes, or relax the structure again.

## Charges and bonding of RbXeF3 in polymorph S3

It is one ordered structure, in space group C2/m.

Bader's analysis divides space at the surfaces across which the electron density has no gradient, so that each nucleus has a basin. The basins were found in the density of all electrons, rebuilt from the projector-augmented waves, with the weights of Yu and Trinkle in critic2. The smooth valence density was then added up in them, since a grid can't resolve the cusps at the nuclei.

The cell has 20 atoms, and these vectors in Å, which fix the axes x, y and z and all fractional coordinates: a₁ = (0.0000, 3.9381, 0.0000); a₂ = (-0.1422, 0.0000, 8.1046); a₃ = (13.3074, -1.9690, 0.0867). The density is that of r²SCAN+rVV10 in VASP at 600 eV, on a 6×3×2 mesh of k-points, and is tabulated on a grid of 60×120×200 points.

```
       N       E                     dE             d eps       ncg     rms          rms(c)
DAV:   1     0.171631717042E+04    0.17163E+04   -0.79715E+04  3384   0.174E+03
DAV:   2    -0.159795631143E+02   -0.17323E+04   -0.16297E+04  5432   0.857E+02
DAV:   3    -0.288830794220E+03   -0.27285E+03   -0.26658E+03  5448   0.289E+02
DAV:   4    -0.304997920127E+03   -0.16167E+02   -0.15963E+02  5496   0.791E+01
DAV:   5    -0.306031758251E+03   -0.10338E+01   -0.10275E+01  6144   0.181E+01
DAV:   6    -0.306149381356E+03   -0.11762E+00   -0.11747E+00  6416   0.495E+00    0.187E+02
DAV:   7    -0.241713119027E+03    0.64436E+02   -0.25619E+01  4968   0.295E+01    0.390E+01
DAV:   8    -0.237067864638E+03    0.46453E+01   -0.25560E+00  5200   0.111E+01    0.387E+01
DAV:   9    -0.223252363867E+03    0.13816E+02   -0.34946E+01  5544   0.478E+01    0.784E+00
DAV:  10    -0.223625054188E+03   -0.37269E+00   -0.47697E+00  4768   0.114E+01    0.824E+00
DAV:  11    -0.223612964469E+03    0.12090E-01   -0.18431E-01  5600   0.308E+00    0.102E+01
DAV:  12    -0.223296285149E+03    0.31668E+00   -0.11230E-01  5352   0.307E+00    0.824E+00
DAV:  13    -0.220934458949E+03    0.23618E+01   -0.46456E+00  5256   0.212E+01    0.710E+00
DAV:  14    -0.221075330913E+03   -0.14087E+00   -0.18188E+00  5352   0.802E+00    0.102E+01
DAV:  15    -0.221088746806E+03   -0.13416E-01   -0.72405E-02  5952   0.153E+00    0.155E+01
DAV:  16    -0.221026347430E+03    0.62399E-01   -0.87465E-02  5544   0.242E+00    0.932E+00
DAV:  17    -0.220994875798E+03    0.31472E-01   -0.20458E-01  5040   0.317E+00    0.106E+00
DAV:  18    -0.220992400783E+03    0.24750E-02   -0.26104E-02  5168   0.133E+00    0.164E+00
DAV:  19    -0.220991256018E+03    0.11448E-02   -0.76667E-03  5624   0.732E-01    0.232E+00
DAV:  20    -0.220989614003E+03    0.16420E-02   -0.17072E-02  5112   0.145E+00    0.315E+00
DAV:  21    -0.220989235372E+03    0.37863E-03   -0.83170E-03  5240   0.732E-01    0.268E+00
DAV:  22    -0.220987615455E+03    0.16199E-02   -0.13590E-02  5552   0.982E-01    0.680E-01
DAV:  23    -0.220987741416E+03   -0.12596E-03   -0.23503E-03  5168   0.471E-01    0.810E-01
DAV:  24    -0.220987602955E+03    0.13846E-03   -0.46677E-04  6064   0.137E-01    0.693E-01
DAV:  25    -0.220987172081E+03    0.43087E-03   -0.73561E-04  5440   0.208E-01    0.560E-01
DAV:  26    -0.220986857607E+03    0.31447E-03   -0.13587E-03  5568   0.316E-01    0.870E-01
DAV:  27    -0.220986873789E+03   -0.16182E-04   -0.21179E-04  4592   0.824E-02    0.845E-01
DAV:  28    -0.220986867726E+03    0.60635E-05   -0.97941E-06  2512   0.317E-02    0.828E-01
DAV:  29    -0.220986858693E+03    0.90323E-05   -0.67161E-05  4152   0.645E-02    0.594E-01
DAV:  30    -0.220986830010E+03    0.28683E-04   -0.99137E-05  4808   0.106E-01    0.437E-01
DAV:  31    -0.220986824208E+03    0.58020E-05   -0.26578E-05  3424   0.265E-02
   1 F= -.22098682E+03 E0= -.22098682E+03  d E =-.104780E-10
```

This is critic2's table, with the atoms in order of atomic number. Volumes are in bohr³, each of 0.14818 Å³. The last column has the valence electrons in each basin, and the columns cp, ncp and mult, which label the sites, aren't used. Nor are Pop and Lap, the sums of the whole density and its Laplacian, which the cusps spoil.

```
* Integrated atomic properties
# Integrable properties 1 to 4
# Id   cp   ncp   Name  Z   mult     Volume            Pop             Lap          electrons
  1    1    1      F    9   --   1.33182774E+02  9.82961782E+00  4.71086163E-02  7.87545578E+00
  2    2    2      F    9   --   1.28003688E+02  9.87467825E+00  2.29169470E-01  7.87356326E+00
  3    3    1      F    9   --   1.33182774E+02  9.82961782E+00  4.71086163E-02  7.87545578E+00
  4    4    3      F    9   --   9.91550152E+01  9.68494916E+00  1.76079680E-02  7.61885819E+00
  5    5    4      F    9   --   1.01580658E+02  9.57903146E+00 -1.23140470E-01  7.62222142E+00
  6    6    4      F    9   --   1.01580658E+02  9.57903146E+00 -1.23140470E-01  7.62222142E+00
  7    7    5      F    9   --   9.75570802E+01  9.60377191E+00 -4.93314795E-02  7.61966243E+00
  8    8    2      F    9   --   1.28003688E+02  9.87467825E+00  2.29169470E-01  7.87356326E+00
  9    9    6      F    9   --   1.05654403E+02  9.63915181E+00  1.25653193E-01  7.62662812E+00
  10   10   3      F    9   --   9.91550152E+01  9.68494916E+00  1.76079682E-02  7.61885819E+00
  11   11   6      F    9   --   1.05654403E+02  9.63915181E+00  1.25653193E-01  7.62662812E+00
  12   12   5      F    9   --   9.75570802E+01  9.60377191E+00 -4.93314795E-02  7.61966243E+00
  13   13   7      Rb   37  --   1.77296750E+02  3.47753189E+01 -6.44329630E-02  8.11414476E+00
  14   14   7      Rb   37  --   1.77296750E+02  3.47753189E+01 -6.44329630E-02  8.11414476E+00
  15   15   8      Rb   37  --   1.76896113E+02  3.48999386E+01 -9.70900405E-02  8.11807260E+00
  16   16   8      Rb   37  --   1.76896113E+02  3.48999386E+01 -9.70900405E-02  8.11807260E+00
  17   17   9      Xe   54  --   2.05471136E+02  5.06545014E+01 -9.62768168E-02  6.76137162E+00
  18   18   10     Xe   54  --   2.08472856E+02  5.13677994E+01  1.07325217E-02  6.77002166E+00
  19   19   9      Xe   54  --   2.05471136E+02  5.06545014E+01 -9.62768168E-02  6.76137162E+00
  20   20   10     Xe   54  --   2.08472856E+02  5.13677994E+01  1.07325219E-02  6.77002166E+00
------------------------------------------------------------------------------------------------
  Sum                            2.86654095E+03  4.59817518E+02 -3.15516363E-12  1.52000000E+02
```

critic2 took 4.3 s, reading the grids included, with 16 threads (AMD EPYC).

The basins hold 152.000 of the cell's 152 valence electrons, and fill 424.78 of its 424.78 Å³. An atom's charge is the valence count that the calculation gives it, less the electrons N in its basin. Its radius is that of a sphere of the basin's volume.

| Site | Atoms | Fractional position | Valence | N | Charge (e) | Volume (Å³) | Radius (Å) |
| --- | --- | --- | --- | --- | --- | --- | --- |
| Rb1 | 2 | 0.195 0.622 0.390 | 9 | 8.114 | +0.886 | 26.27 | 1.84 |
| Rb2 | 2 | 0.796 0.873 0.593 | 9 | 8.118 | +0.882 | 26.21 | 1.84 |
| Xe1 | 2 | 0.934 0.129 0.867 | 8 | 6.761 | +1.239 | 30.45 | 1.94 |
| Xe2 | 2 | 0.571 0.374 0.142 | 8 | 6.770 | +1.230 | 30.89 | 1.95 |
| F1 | 2 | 0.694 0.876 0.387 | 7 | 7.875 | -0.875 | 19.74 | 1.68 |
| F2 | 2 | 0.300 0.629 0.599 | 7 | 7.874 | -0.874 | 18.97 | 1.65 |
| F3 | 2 | 0.030 0.651 0.061 | 7 | 7.619 | -0.619 | 14.69 | 1.52 |
| F4 | 2 | 0.391 0.410 0.782 | 7 | 7.622 | -0.622 | 15.05 | 1.53 |
| F5 | 2 | 0.530 0.162 0.060 | 7 | 7.620 | -0.620 | 14.46 | 1.51 |
| F6 | 2 | 0.101 0.093 0.202 | 7 | 7.627 | -0.627 | 15.66 | 1.55 |

For an error bar the charges were found again in r²SCAN with lighter settings: 500 eV, a 3×2×1 mesh, a grid of 48×96×160 points and no rVV10.

```
* Integrated atomic properties
# Integrable properties 1 to 4
# Id   cp   ncp   Name  Z   mult     Volume            Pop             Lap          electrons
  1    1    1      F    9   --   1.32983474E+02  1.00397734E+01  1.36199718E-01  7.87512632E+00
  2    2    2      F    9   --   1.27759238E+02  9.76904905E+00  1.70427054E-01  7.87320324E+00
  3    3    1      F    9   --   1.32983474E+02  1.00397734E+01  1.36199718E-01  7.87512632E+00
  4    4    3      F    9   --   9.92680336E+01  9.46859436E+00  3.37606377E-02  7.61944585E+00
  5    5    4      F    9   --   1.01684833E+02  9.62784634E+00 -1.39806588E-02  7.62275810E+00
  6    6    4      F    9   --   1.01684833E+02  9.62784634E+00 -1.39806588E-02  7.62275810E+00
  7    7    5      F    9   --   9.76309160E+01  9.44519601E+00  1.25240502E-02  7.62027144E+00
  8    8    2      F    9   --   1.27759238E+02  9.76904905E+00  1.70427054E-01  7.87320324E+00
  9    9    6      F    9   --   1.05773348E+02  9.72395843E+00 -3.97973500E-02  7.62687883E+00
  10   10   3      F    9   --   9.92680336E+01  9.46859436E+00  3.37606377E-02  7.61944585E+00
  11   11   6      F    9   --   1.05773348E+02  9.72395843E+00 -3.97973500E-02  7.62687883E+00
  12   12   5      F    9   --   9.76309160E+01  9.44519601E+00  1.25240502E-02  7.62027144E+00
  13   13   7      Rb   37  --   1.77407132E+02  3.43700017E+01  1.64131405E-01  8.11478636E+00
  14   14   7      Rb   37  --   1.77407132E+02  3.43700017E+01  1.64131405E-01  8.11478636E+00
  15   15   8      Rb   37  --   1.76996144E+02  3.66085048E+01  5.30696046E-01  8.11883220E+00
  16   16   8      Rb   37  --   1.76996144E+02  3.66085048E+01  5.30696046E-01  8.11883220E+00
  17   17   9      Xe   54  --   2.05352626E+02  5.07289794E+01 -6.85799928E-01  6.75995979E+00
  18   18   10     Xe   54  --   2.08414730E+02  5.02308809E+01 -3.08160973E-01  6.76873715E+00
  19   19   9      Xe   54  --   2.05352626E+02  5.07289794E+01 -6.85799928E-01  6.75995979E+00
  20   20   10     Xe   54  --   2.08414730E+02  5.02308809E+01 -3.08160973E-01  6.76873715E+00
------------------------------------------------------------------------------------------------
  Sum                            2.86654095E+03  4.60025569E+02 -7.79742937E-12  1.51999999E+02
```

critic2 took 3.0 s, reading the grids included, with 16 threads (Intel(R) Xeon(R) Processor).

Then they were found with those settings in the hybrid HSE06.

```
       N       E                     dE             d eps       ncg     rms          rms(c)
DAV:   1    -0.793006058520E+02   -0.79301E+02   -0.29451E+00   915   0.932E+00    0.109E+01
DAV:   2    -0.793388542823E+02   -0.38248E-01   -0.21103E-01  1020   0.215E+00    0.854E+00
DAV:   3    -0.793369204452E+02    0.19338E-02   -0.11082E-02  1155   0.497E-01    0.606E+00
DAV:   4    -0.793347797893E+02    0.21407E-02   -0.21885E-03   930   0.237E-01    0.453E+00
DAV:   5    -0.793338190951E+02    0.96069E-03   -0.72388E-04   600   0.148E-01    0.338E+00
DAV:   6    -0.793333161604E+02    0.50293E-03   -0.35951E-04   540   0.143E-01    0.252E+00
DAV:   7    -0.793330434446E+02    0.27272E-03   -0.29665E-04   540   0.131E-01    0.188E+00
DAV:   8    -0.793328972094E+02    0.14624E-03   -0.19827E-04   540   0.115E-01    0.140E+00
DAV:   9    -0.793328189995E+02    0.78210E-04   -0.14534E-04   540   0.882E-02    0.104E+00
DAV:  10    -0.793327742701E+02    0.44729E-04   -0.10148E-04   540   0.875E-02    0.773E-01
DAV:  11    -0.793327480539E+02    0.26216E-04   -0.84658E-05   540   0.692E-02    0.569E-01
DAV:  12    -0.793327318856E+02    0.16168E-04   -0.66652E-05   540   0.629E-02    0.416E-01
DAV:  13    -0.793327209782E+02    0.10907E-04   -0.56235E-05   540   0.553E-02    0.302E-01
DAV:  14    -0.793327131345E+02    0.78437E-05   -0.48119E-05   495   0.496E-02
   1 F= -.79332713E+02 E0= -.79332713E+02  d E =-.181928E-20
```

```
* Integrated atomic properties
# Integrable properties 1 to 4
# Id   cp   ncp   Name  Z   mult     Volume            Pop             Lap          electrons
  1    1    1      F    9   --   1.33033441E+02  1.00504264E+01  6.60516721E-02  7.88494865E+00
  2    2    2      F    9   --   1.27774436E+02  9.77962722E+00  1.84287601E-01  7.88289095E+00
  3    3    1      F    9   --   1.33033440E+02  1.00504263E+01  6.60517188E-02  7.88494863E+00
  4    4    3      F    9   --   9.99338271E+01  9.48825593E+00  2.92918763E-02  7.63901108E+00
  5    5    4      F    9   --   1.02289550E+02  9.64618116E+00  1.55327896E-03  7.64111962E+00
  6    6    4      F    9   --   1.02289551E+02  9.64618115E+00  1.55329003E-03  7.64111967E+00
  7    7    5      F    9   --   9.82669712E+01  9.46502841E+00  4.30798992E-02  7.63996535E+00
  8    8    2      F    9   --   1.27774436E+02  9.77962723E+00  1.84287597E-01  7.88289094E+00
  9    9    6      F    9   --   1.06553110E+02  9.74280204E+00 -5.91570939E-02  7.64578705E+00
  10   10   3      F    9   --   9.99338267E+01  9.48825593E+00  2.92918741E-02  7.63901104E+00
  11   11   6      F    9   --   1.06553110E+02  9.74280203E+00 -5.91571114E-02  7.64578708E+00
  12   12   5      F    9   --   9.82669714E+01  9.46502840E+00  4.30799177E-02  7.63996538E+00
  13   13   7      Rb   37  --   1.77545786E+02  3.43637949E+01  1.60084840E-01  8.10783299E+00
  14   14   7      Rb   37  --   1.77545786E+02  3.43637952E+01  1.60085032E-01  8.10783289E+00
  15   15   8      Rb   37  --   1.76998183E+02  3.66022322E+01  5.68468498E-01  8.11173449E+00
  16   16   8      Rb   37  --   1.76998182E+02  3.66022322E+01  5.68468624E-01  8.11173442E+00
  17   17   9      Xe   54  --   2.03950906E+02  5.06872350E+01 -6.61250571E-01  6.71980474E+00
  18   18   10     Xe   54  --   2.06924264E+02  5.01873498E+01 -3.32410184E-01  6.72690441E+00
  19   19   9      Xe   54  --   2.03950906E+02  5.06872350E+01 -6.61250566E-01  6.71980477E+00
  20   20   10     Xe   54  --   2.06924264E+02  5.01873498E+01 -3.32410192E-01  6.72690443E+00
------------------------------------------------------------------------------------------------
  Sum                            2.86654095E+03  4.60025866E+02 -3.99902333E-13  1.51999999E+02
```

The error bar is the root of the sum of the squares of the two changes in each element's mean. It covers the settings and the choice between these two functionals, and not the choice of how to divide space.

| Element | First run (e) | Lighter settings (e) | HSE06 (e) | ± |
| --- | --- | --- | --- | --- |
| Rb | +0.884 | +0.883 | +0.890 | 0.007 |
| Xe | +1.234 | +1.236 | +1.277 | 0.041 |
| F | -0.706 | -0.706 | -0.722 | 0.016 |

Hirshfeld's rule divides space otherwise. It shares the density at each point among the atoms in proportion to their free, neutral densities, and usually gives smaller charges. Here it was applied to the smooth valence density of the first run.

```
* Integrated atomic properties
# Integrable properties 1 to 4
# Id   cp   ncp   Name  Z   mult     Volume            Pop             Lap          electrons
  1    1    1      F    9   --   8.19119329E+01  9.39795262E+00 -1.69405232E+00  7.44369879E+00
  2    2    2      F    9   --   7.89183584E+01  9.43814432E+00 -1.73001103E+00  7.43690777E+00
  3    3    1      F    9   --   8.19119329E+01  9.39795262E+00 -1.69405232E+00  7.44369879E+00
  4    4    3      F    9   --   7.76356638E+01  9.31060253E+00 -1.58182643E+00  7.23797576E+00
  5    5    4      F    9   --   7.45826489E+01  9.15322076E+00 -1.82336780E+00  7.19021094E+00
  6    6    4      F    9   --   7.45826489E+01  9.15322076E+00 -1.82336780E+00  7.19021094E+00
  7    7    5      F    9   --   7.66926132E+01  9.23389804E+00 -1.56934533E+00  7.24338178E+00
  8    8    2      F    9   --   7.89183584E+01  9.43814432E+00 -1.73001103E+00  7.43690777E+00
  9    9    6      F    9   --   7.49446294E+01  9.21851866E+00 -1.81369416E+00  7.19940178E+00
  10   10   3      F    9   --   7.76356638E+01  9.31060253E+00 -1.58182643E+00  7.23797576E+00
  11   11   6      F    9   --   7.49446294E+01  9.21851866E+00 -1.81369416E+00  7.19940178E+00
  12   12   5      F    9   --   7.66926132E+01  9.23389804E+00 -1.56934533E+00  7.24338178E+00
  13   13   7      Rb   37  --   2.46593016E+02  3.53720364E+01  2.40401702E+00  8.70658161E+00
  14   14   7      Rb   37  --   2.46593016E+02  3.53720364E+01  2.40401702E+00  8.70658161E+00
  15   15   8      Rb   37  --   2.50562303E+02  3.54844523E+01  2.34851168E+00  8.69948464E+00
  16   16   8      Rb   37  --   2.50562303E+02  3.54844523E+01  2.34851168E+00  8.69948464E+00
  17   17   9      Xe   54  --   2.36102874E+02  5.12967298E+01  2.73727826E+00  7.42034955E+00
  18   18   10     Xe   54  --   2.35326436E+02  5.20032034E+01  2.72249010E+00  7.42200721E+00
  19   19   9      Xe   54  --   2.36102874E+02  5.12967298E+01  2.73727826E+00  7.42034955E+00
  20   20   10     Xe   54  --   2.35326436E+02  5.20032034E+01  2.72249010E+00  7.42200721E+00
------------------------------------------------------------------------------------------------
  Sum                            2.86654095E+03  4.59817518E+02 -2.70850009E-11  1.52000000E+02
```

critic2 took 11.3 s, reading the grids included, with 16 threads (AMD EPYC).

| Element | Valence | Mean N | Hirshfeld charge (e) | Bader charge (e) |
| --- | --- | --- | --- | --- |
| Rb | 9 | 8.703 | +0.297 | +0.884 |
| Xe | 8 | 7.421 | +0.579 | +1.234 |
| F | 7 | 7.292 | -0.292 | -0.706 |

The nominal charges are oxidation states that were assumed with the composition, and not calculated, so they need not be this structure's. Against them the mean Bader charges are Rb +0.88 for +1 (88%), Xe +1.23 for +2 (62%) and F -0.71 for -1 (71%).

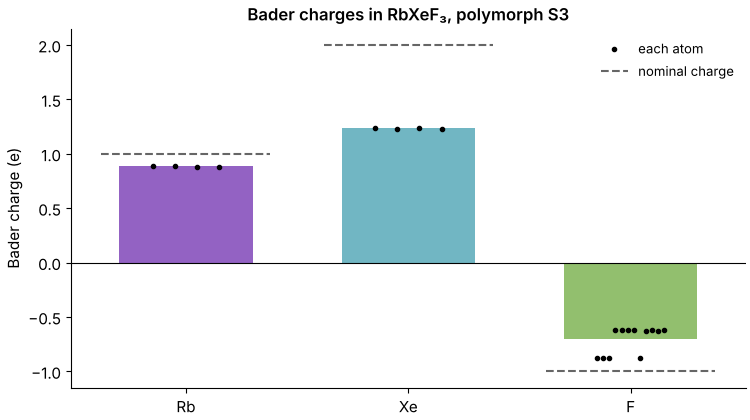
The Bader charge of each atom (dots) and each element's mean (bars), with the assumed nominal charges (dashed).

Neighbours are pairs with no third atom in the sphere that they span, and within 1.2 times either atom's nearest distance, with each distance scaled by the two covalent radii. A contact with under a fifth of the density of the densest one between the same elements is left out, as is one whose line dips twice. Along each pair's straight line the density of all electrons was interpolated, and its least value found. That lies close to the bond critical point of an unbent bond. It is low where closed shells touch, and higher where electrons are shared. Its place divides the distance into two radii.

| Pair | Distance (Å) | In the cell | Least density (e/Å³) | First radius (Å) | Second radius (Å) |
| --- | --- | --- | --- | --- | --- |
| Xe1–F6 | 2.011 | 2 | 0.825 | 1.05 | 0.97 |
| Xe1–F3 | 2.014 | 2 | 0.824 | 1.05 | 0.97 |
| Xe2–F4 | 2.020 | 2 | 0.813 | 1.05 | 0.97 |
| Xe2–F5 | 2.021 | 2 | 0.812 | 1.05 | 0.97 |
| Rb2–F1 | 2.735 | 2 | 0.135 | 1.45 | 1.29 |
| Rb2–F6 | 2.742 | 2 | 0.119 | 1.48 | 1.26 |
| Rb1–F2 | 2.783 | 2 | 0.120 | 1.47 | 1.31 |
| Rb2–F2 | 2.792 | 4 | 0.118 | 1.48 | 1.31 |
| Rb1–F2 | 2.836 | 4 | 0.107 | 1.50 | 1.33 |
| Rb2–F1 | 2.840 | 4 | 0.107 | 1.51 | 1.33 |
| Rb1–F1 | 2.851 | 4 | 0.104 | 1.51 | 1.34 |
| Rb1–F4 | 3.029 | 4 | 0.061 | 1.64 | 1.39 |
| Rb1–Xe1 | 3.999 | 2 | 0.025 | 1.88 | 2.12 |
| Rb2–Rb2 | 3.784 | 2 | 0.025 | 1.89 | 1.89 |
| Rb1–Rb2 | 3.897 | 4 | 0.022 | 1.95 | 1.95 |
| Rb1–Rb1 | 3.938 | 2 | 0.019 | 1.97 | 1.97 |
| Rb2–Rb2 | 3.938 | 2 | 0.020 | 1.97 | 1.97 |

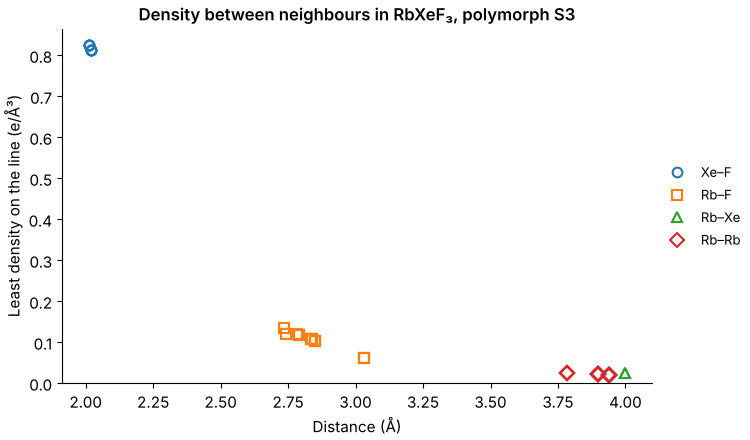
The least electron density on the straight line between each pair of neighbours, against their distance.

This is the density in e/Å³ along the densest contact of each pair of elements, against the share of the way from the first atom to the second.

| Share | Xe–F, 2.01 Å | Rb–F, 2.74 Å | Rb–Xe, 4.00 Å | Rb–Rb, 3.78 Å |
| --- | --- | --- | --- | --- |
| 0.15 | 44.5 | 11.7 | 2.89 | 3.31 |
| 0.20 | 26.1 | 3.63 | 1.43 | 1.66 |
| 0.25 | 11.3 | 2.13 | 0.629 | 0.782 |
| 0.30 | 4.64 | 1.29 | 0.254 | 0.335 |
| 0.35 | 2.19 | 0.731 | 0.101 | 0.14 |
| 0.40 | 1.3 | 0.401 | 0.0435 | 0.0612 |
| 0.45 | 0.956 | 0.226 | 0.0262 | 0.0322 |
| 0.50 | 0.834 | 0.149 | 0.0288 | 0.0251 |
| 0.55 | 0.85 | 0.138 | 0.0501 | 0.0322 |
| 0.60 | 1.01 | 0.189 | 0.102 | 0.0612 |
| 0.65 | 1.39 | 0.323 | 0.214 | 0.14 |
| 0.70 | 2.1 | 0.618 | 0.434 | 0.335 |
| 0.75 | 3.34 | 1.28 | 0.834 | 0.782 |
| 0.80 | 5.4 | 2.71 | 1.58 | 1.66 |
| 0.85 | 8.35 | 5.65 | 4.87 | 3.31 |

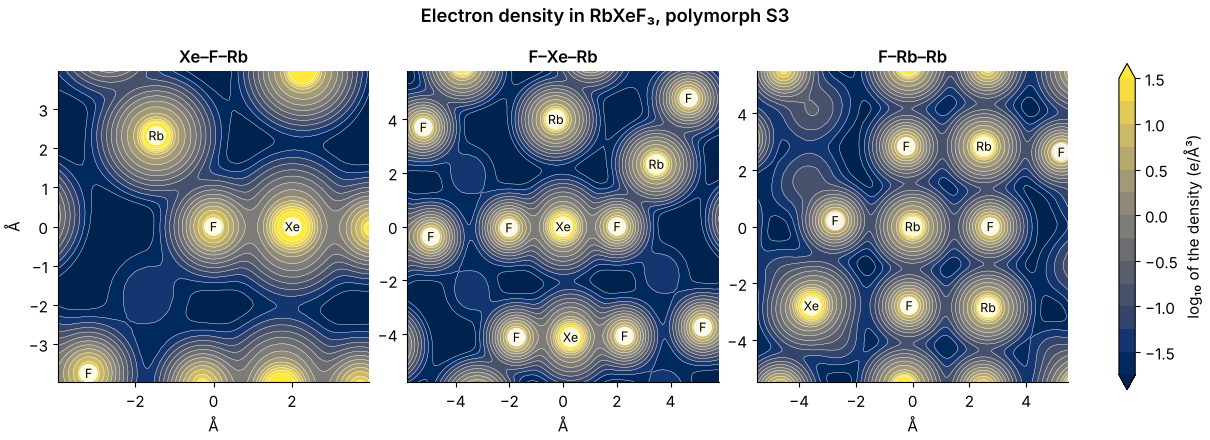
The density of all electrons in planes through Xe–F–Rb, F–Xe–Rb and F–Rb–Rb, with contours a quarter of a decade apart. Atoms within 0.35 Å of a plane are labelled.

The electron localisation function, ELF, is near 1 where electrons pair, 0.5 in a uniform gas, and near 0 between closed shells. It was found from the smooth valence orbitals on a grid of 24×50×84 points, so it is only qualitative near a nucleus, and means nothing inside the cores. These are its values along the same lines.

| Share | Xe–F | Rb–F | Rb–Xe | Rb–Rb |
| --- | --- | --- | --- | --- |
| 0.25 | 0.31 | 0.89 | 0.86 | 0.87 |
| 0.30 | 0.42 | 0.88 | 0.73 | 0.75 |
| 0.35 | 0.50 | 0.82 | 0.41 | 0.46 |
| 0.40 | 0.55 | 0.62 | 0.06 | 0.11 |
| 0.45 | 0.54 | 0.26 | 0.01 | 0.02 |
| 0.50 | 0.51 | 0.07 | 0.02 | 0.01 |
| 0.55 | 0.51 | 0.04 | 0.24 | 0.02 |
| 0.60 | 0.58 | 0.17 | 0.74 | 0.11 |
| 0.65 | 0.69 | 0.45 | 0.90 | 0.46 |
| 0.70 | 0.75 | 0.70 | 0.94 | 0.75 |
| 0.75 | 0.75 | 0.81 | 0.96 | 0.87 |

| Pair | Mean ELF where the density is least |
| --- | --- |
| Xe–F | 0.50 |
| Rb–F | 0.03 |
| Rb–Xe | 0.01 |
| Rb–Rb | 0.01 |

Its maxima above 0.6 that lie over 0.45 Å from every nucleus mark bonding pairs, lone pairs, or the closed outer shell of an anion or a cation. One this close to a heavy atom can lie inside its core. In a void with almost no density the function is unreliable. Those over 0.5 Å beyond the nearest atom's covalent radius aren't listed. This is the highest beside each site.

| Nearest site | ELF | Fractional position | Distance (Å) | Next nearest | Its distance (Å) |
| --- | --- | --- | --- | --- | --- |
| Xe2 | 0.96 | 0.458 0.560 0.917 | 0.95 | F4 | 2.16 |
| Xe1 | 0.96 | 0.000 0.080 0.929 | 0.92 | F3 | 2.18 |
| Rb1 | 0.90 | 0.625 0.380 0.583 | 0.74 | F2 | 2.42 |
| Rb2 | 0.90 | 0.750 0.800 0.560 | 0.75 | F2 | 2.37 |
| F4 | 0.87 | 0.542 0.580 0.250 | 0.54 | Xe2 | 2.22 |
| F3 | 0.86 | 0.125 0.660 0.036 | 0.54 | Xe1 | 2.18 |
| F5 | 0.86 | 0.458 0.180 0.024 | 0.54 | Xe2 | 2.22 |
| F6 | 0.86 | 0.833 0.920 0.762 | 0.53 | Xe1 | 2.19 |
| F2 | 0.84 | 0.208 0.580 0.607 | 0.56 | Rb1 | 2.28 |
| F1 | 0.84 | 0.417 0.120 0.643 | 0.55 | Rb2 | 2.64 |

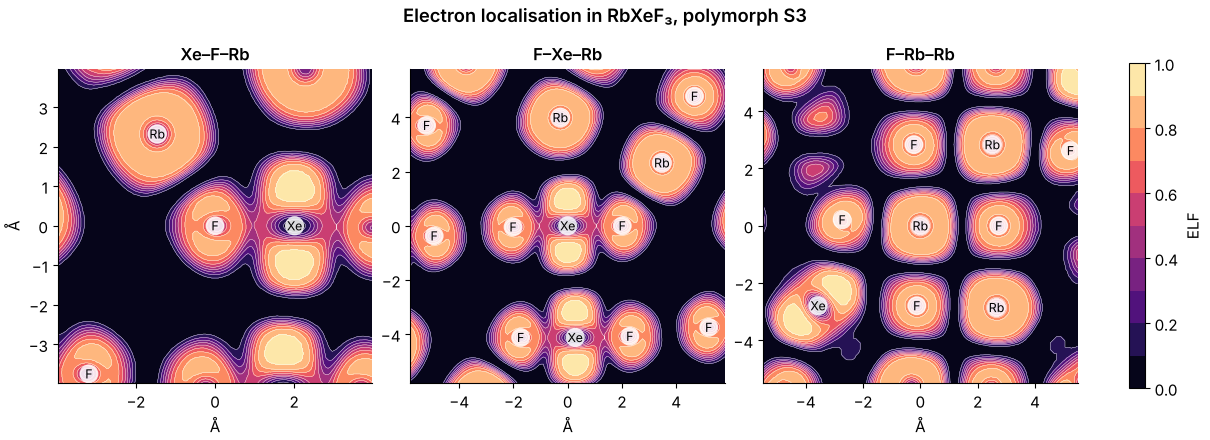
The electron localisation function of the valence electrons in planes through Xe–F–Rb, F–Xe–Rb and F–Rb–Rb. Atoms within 0.35 Å of a plane are labelled, and values inside their cores mean nothing. Any specks or ragged edges where the density is low are numerical noise.

VASP averages an electron's electrostatic energy in the smooth density over a small sphere round each nucleus. Between atoms of one element, a lower energy tends to bind the core electrons more tightly. It isn't a core level, which also feels exchange and correlation, and the true shape of the atom's own shells inside its sphere. So calculated core levels can split by more or less. These are VASP's values in eV, with the atoms in order of atomic number.

```
 average (electrostatic) potential at core
       1-118.3542       2-118.4408       3-118.3542       4-122.5856       5-122.5415
       6-122.5415       7-122.5102       8-118.4408       9-122.6079      10-122.5856
      11-122.6079      12-122.5102      13 -58.3080      14 -58.3080      15 -58.1907
      16 -58.1907      17 -63.5997      18 -63.5457      19 -63.5997      20 -63.5457
```

| Site | Energy at the core (eV) | Below the element's mean (eV) | Madelung potential of the Bader charges (V) | Of the nominal charges (V) |
| --- | --- | --- | --- | --- |
| Rb1 | -58.308 | +0.06 | -8.36 | -10.11 |
| Rb2 | -58.191 | -0.06 | -8.34 | -10.07 |
| Xe1 | -63.600 | +0.03 | -10.55 | -16.80 |
| Xe2 | -63.546 | -0.03 | -10.57 | -16.93 |
| F1 | -118.354 | -2.82 | +6.97 | +7.45 |
| F2 | -118.441 | -2.73 | +7.02 | +7.51 |
| F3 | -122.586 | +1.41 | +6.43 | +10.62 |
| F4 | -122.541 | +1.37 | +6.47 | +10.43 |
| F5 | -122.510 | +1.34 | +6.33 | +10.52 |
| F6 | -122.608 | +1.43 | +6.64 | +10.68 |

The Madelung potentials are Ewald sums over point charges at the other nuclei. A higher one binds electrons more tightly, but it leaves out the atom's own charge and the shapes of its neighbours, so it need not follow small shifts. Their energy, E = ½ Σ qV, is -3.46 eV per atom with the Bader charges and -7.24 with the nominal ones.

## Thermal expansion and heat capacity of polymorph S3

The phonons here are calculated in the learned interatomic potential that was used for the structure search.

A harmonic crystal doesn't expand. A real one does because its frequencies change with strain, so that straining it can lower the phonons' free energy at the cost of some elastic energy. Two routes are taken. The first expands to first order about the static structure, which gives every direction. The second finds the least of the free energy over several volumes, which also gives the bulk modulus against temperature, but it keeps the static shape of the cell at each volume. Neither includes the change of frequency that the phonons' own amplitudes bring.

### Polymorph S3

The structure (C2/m, 20 atoms) was taken from DFT and relaxed again in the learned potential, since phonons need a structure at rest in the forces that are used. Its volume went from 21.239 to 21.414 Å³ per atom, a change of 0.8%, and the furthest that an atom moved within the cell was 0.062 Å. The conventional cell is then a = 27.051, b = 3.929 and c = 8.062 Å, with α = 90.0°, β = 91.4° and γ = 90.0°.

The force constants come from moving each of the 20 atoms of the primitive cell by ±0.02 Å along three axes, in a supercell of 1540 atoms. On a mesh of 18×8×6 wave vectors, which avoids Γ, the frequencies reach 17.27 THz and average 5.34 THz. As interpolated, the lowest is imaginary, at 0.09i THz, and the 0.01% of the modes that are imaginary or under 0.1 THz are left out of every sum.

The softest interpolated modes were calculated again in supercells that hold their wave vectors, which are given in the conventional cell's reciprocal axes.

| q | Atoms in the supercell | Lowest mode as interpolated (THz) | Calculated directly (THz) |
| --- | --- | --- | --- |
| (1/6, −1/42, −1/14) | 840 | 0.11i | 0.17 |
| (−1/2, 0, 1/8) | 160 | 0.07i | 0.29 |

The mesh's modes are spread as follows, per atom of the crystal. Each mode is divided among the elements by their shares of its kinetic energy.

| Frequency (THz) | All | F | Rb | Xe |
| --- | --- | --- | --- | --- |
| 0.00 to 0.58 | 0.0149 | 0.0032 | 0.0036 | 0.0081 |
| 0.58 to 1.15 | 0.1424 | 0.0322 | 0.0265 | 0.0837 |
| 1.15 to 1.73 | 0.3042 | 0.0645 | 0.0811 | 0.1586 |
| 1.73 to 2.30 | 0.3616 | 0.0657 | 0.1792 | 0.1167 |
| 2.30 to 2.88 | 0.2747 | 0.0769 | 0.1054 | 0.0923 |
| 2.88 to 3.46 | 0.2737 | 0.1216 | 0.1335 | 0.0186 |
| 3.46 to 4.03 | 0.1249 | 0.1096 | 0.0082 | 0.0070 |
| 4.03 to 4.61 | 0.2219 | 0.1980 | 0.0166 | 0.0073 |
| 4.61 to 5.18 | 0.2664 | 0.2323 | 0.0323 | 0.0018 |
| 5.18 to 5.76 | 0.0435 | 0.0411 | 0.0021 | 0.0002 |
| 5.76 to 6.33 | 0.0802 | 0.0738 | 0.0045 | 0.0019 |
| 6.33 to 6.91 | 0.1832 | 0.1581 | 0.0033 | 0.0218 |
| 6.91 to 7.49 | 0.1855 | 0.1602 | 0.0021 | 0.0232 |
| 7.49 to 8.06 | 0.1227 | 0.1081 | 0.0014 | 0.0131 |
| 14.40 to 14.97 | 0.0352 | 0.0290 | 0.0000 | 0.0061 |
| 14.97 to 15.55 | 0.1998 | 0.1807 | 0.0000 | 0.0191 |
| 15.55 to 16.12 | 0.1301 | 0.1168 | 0.0000 | 0.0133 |
| 16.12 to 16.70 | 0.0273 | 0.0219 | 0.0000 | 0.0054 |
| 16.70 to 17.28 | 0.0076 | 0.0060 | 0.0000 | 0.0016 |

#### Heat capacity and entropy

With x = hν/kT, a mode adds k·x²eˣ/(eˣ − 1)² to the heat capacity, k[x/(eˣ − 1) − ln(1 − e⁻ˣ)] to the entropy, and hν/2 + kT ln(1 − e⁻ˣ) to the free energy. These are averaged over the mesh, and given per atom. The mean square frequency is 48.14 THz², which corresponds to a Debye temperature of (h/k)·√(5⟨ν²⟩/3) = 430 K.

| T (K) | Free energy (meV) | Energy (meV) | Entropy (k) | Cv (k) | Cv (J/(g K)) |
| --- | --- | --- | --- | --- | --- |
| 0 | 33.14 | 33.14 | 0.0000 | 0.0000 | 0.0000 |
| 30 | 32.87 | 33.74 | 0.3344 | 0.6479 | 0.0984 |
| 40 | 32.49 | 34.42 | 0.5609 | 0.9344 | 0.1419 |
| 50 | 31.90 | 35.34 | 0.7967 | 1.1821 | 0.1795 |
| 75 | 29.56 | 38.42 | 1.3712 | 1.6501 | 0.2506 |
| 100 | 26.04 | 42.33 | 1.8909 | 1.9573 | 0.2972 |
| 125 | 21.46 | 46.79 | 2.3517 | 2.1682 | 0.3293 |
| 150 | 15.94 | 51.63 | 2.7613 | 2.3222 | 0.3527 |
| 200 | 2.49 | 62.13 | 3.4604 | 2.5310 | 0.3844 |
| 250 | −13.71 | 73.33 | 4.0403 | 2.6615 | 0.4042 |
| 300 | −32.21 | 85.00 | 4.5336 | 2.7468 | 0.4171 |
| 350 | −52.68 | 96.96 | 4.9616 | 2.8048 | 0.4259 |
| 400 | −74.89 | 109.14 | 5.3390 | 2.8455 | 0.4321 |
| 450 | −98.63 | 121.47 | 5.6759 | 2.8751 | 0.4366 |
| 500 | −123.75 | 133.91 | 5.9800 | 2.8970 | 0.4399 |
| 600 | −177.64 | 159.01 | 6.5111 | 2.9268 | 0.4445 |
| 700 | −235.75 | 184.32 | 6.9638 | 2.9454 | 0.4473 |
| 800 | −297.49 | 209.76 | 7.3579 | 2.9578 | 0.4492 |
| 900 | −362.43 | 235.28 | 7.7068 | 2.9664 | 0.4505 |
| 1000 | −430.21 | 260.87 | 8.0197 | 2.9726 | 0.4514 |

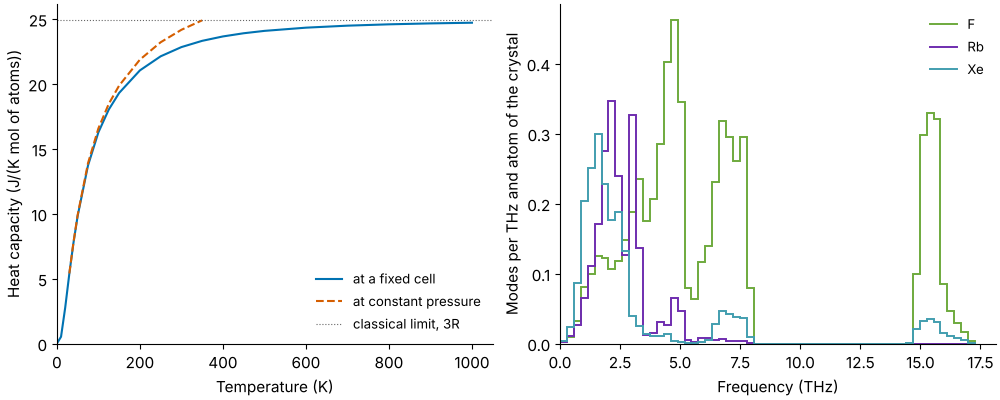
The lattice's heat capacity in S3 (left), and the density of the phonons from which it comes, divided among the elements by their shares of each mode's kinetic energy (right). The curve at constant pressure ends before the strain from warming passes 1.7% in the mean or 3% in one direction.

#### Stiffness

The cell was strained by ±0.6% in each of the six Voigt directions, with shears as engineering strains, and its atoms were relaxed each time. x, y and z are the Cartesian axes in which the conventional cell's unit vectors are a = (1.000, 0.000, 0.000), b = (0.000, 1.000, 0.000), c = (−0.024, 0.000, 1.000). Stresses are in GPa, and positive in tension.

| Strain | xx | yy | zz | yz | xz | xy | Energy (meV/atom) | Largest shift (Å) |
| --- | --- | --- | --- | --- | --- | --- | --- | --- |
| +xx | 0.137 | 0.044 | 0.068 | 0.000 | 0.019 | 0.000 | 0.056 | 0.015 |
| −xx | −0.147 | −0.048 | −0.073 | 0.000 | −0.020 | 0.000 | 0.058 | 0.015 |
| +yy | 0.045 | 0.222 | 0.106 | 0.000 | −0.006 | 0.000 | 0.089 | 0.007 |
| −yy | −0.047 | −0.232 | −0.112 | 0.000 | 0.006 | 0.000 | 0.092 | 0.007 |
| +zz | 0.069 | 0.105 | 0.298 | 0.000 | 0.017 | 0.000 | 0.120 | 0.014 |
| −zz | −0.072 | −0.114 | −0.313 | 0.000 | −0.017 | 0.000 | 0.125 | 0.014 |
| +yz | 0.000 | −0.001 | −0.003 | 0.088 | 0.000 | −0.003 | 0.035 | 0.007 |
| −yz | 0.000 | −0.001 | −0.003 | −0.088 | 0.000 | 0.003 | 0.035 | 0.007 |
| +xz | 0.019 | −0.006 | 0.017 | 0.000 | 0.060 | 0.000 | 0.024 | 0.010 |
| −xz | −0.020 | 0.005 | −0.017 | 0.000 | −0.061 | 0.000 | 0.024 | 0.009 |
| +xy | −0.001 | 0.000 | −0.001 | −0.003 | 0.000 | 0.012 | 0.005 | 0.016 |
| −xy | −0.001 | 0.000 | −0.001 | 0.003 | 0.000 | −0.012 | 0.005 | 0.016 |

Each column of the stiffness is the difference between two such stresses over 0.012. So C₁₁ = (0.137 − (−0.147))/0.012 = 23.7 GPa. Making the matrix symmetric and giving it the relaxed structure's symmetry changes no entry by more than 0.1 GPa.

| C (GPa) | xx | yy | zz | yz | xz | xy |
| --- | --- | --- | --- | --- | --- | --- |
| xx | 23.7 | 7.7 | 11.7 | 0.0 | 3.2 | 0.0 |
| yy | 7.7 | 37.8 | 18.2 | 0.0 | −1.0 | 0.0 |
| zz | 11.7 | 18.2 | 50.9 | 0.0 | 2.8 | 0.0 |
| yz | 0.0 | 0.0 | 0.0 | 14.7 | 0.0 | −0.4 |
| xz | 3.2 | −1.0 | 2.8 | 0.0 | 10.1 | 0.0 |
| xy | 0.0 | 0.0 | 0.0 | −0.4 | 0.0 | 2.1 |

Its least eigenvalue is 2.0 GPa, so it resists every strain. Its inverse is the compliance S, and one over the sum of S's upper left nine entries is the static bulk modulus under even pressure, 17.3 GPa.

#### Grüneisen parameters

The force constants were calculated again in each of the twelve strained cells. A mode with eigenvector e and angular frequency ω then has γᵢ = −⟨e|∂D/∂εᵢ|e⟩/(2ω²) = −∂ln ω/∂εᵢ, where D is the dynamical matrix, and its volume parameter is the mean of γ along x, y and z. The optical modes at Γ are these. Each tensor is given the relaxed structure's symmetry, since a supercell can have less. Modes within 0.005 THz share their mean. No separate long-range electric term is added to the phonons, so the splitting of longitudinal from transverse optical modes is missing at Γ and rough near it.

| Mode | THz | Mostly | γ xx | γ yy | γ zz | γ volume |
| --- | --- | --- | --- | --- | --- | --- |
| 4 | 0.36 | Rb 50% | 6.97 | 3.56 | 4.92 | 5.15 |
| 5 | 0.89 | Rb 53% | 1.64 | 1.31 | −0.52 | 0.81 |
| 6 | 1.00 | Xe 78% | 4.96 | 1.68 | 1.12 | 2.59 |
| 7 | 1.14 | Xe 73% | 2.14 | 0.89 | 0.72 | 1.25 |
| 8 | 1.35 | Rb 73% | 0.92 | −0.92 | 0.15 | 0.05 |
| 9 | 1.36 | Xe 56% | 0.92 | −0.92 | 0.15 | 0.05 |
| 10 | 1.44 | Rb 47% | 6.55 | 2.19 | 1.59 | 3.44 |
| 11 | 1.61 | Rb 72% | 0.71 | 0.80 | −1.30 | 0.07 |
| 12 | 1.79 | Xe 68% | 4.56 | 1.87 | 1.71 | 2.71 |
| 13 | 1.85 | Xe 78% | 1.83 | 1.02 | 4.37 | 2.41 |
| 14 | 1.96 | Rb 45% | 1.22 | 2.21 | 4.47 | 2.63 |
| 15 | 1.97 | Xe 78% | 3.57 | 1.64 | −0.26 | 1.65 |
| 16 | 2.02 | Rb 88% | 0.26 | 3.43 | 4.35 | 2.68 |
| 17 | 2.06 | Rb 73% | 0.83 | 0.66 | 0.61 | 0.70 |
| 18 | 2.10 | Rb 54% | 2.16 | 2.69 | 3.97 | 2.94 |
| 19 | 2.27 | Rb 55% | 1.48 | 1.21 | 1.36 | 1.35 |
| 20 | 2.31 | F 87% | 3.55 | 1.03 | 4.71 | 3.09 |
| 21 | 2.66 | F 94% | 2.27 | 0.86 | 3.95 | 2.36 |
| 22 | 2.77 | Xe 77% | 1.13 | 1.88 | 5.02 | 2.68 |
| 23 | 2.77 | Xe 65% | 1.60 | 1.98 | 4.56 | 2.71 |
| 24 | 3.12 | Rb 57% | 1.91 | 1.04 | 1.26 | 1.40 |
| 25 | 3.27 | Rb 84% | 0.20 | 2.02 | 2.24 | 1.49 |
| 26 | 3.32 | Rb 83% | −0.09 | 1.78 | 1.61 | 1.10 |
| 27 | 3.43 | F 98% | 4.39 | 0.42 | 0.33 | 1.71 |
| 28 | 3.46 | F 62% | 2.59 | 1.36 | 1.16 | 1.70 |
| 29 | 3.65 | F 97% | 3.76 | 0.63 | 0.42 | 1.60 |
| 30 | 3.94 | F 86% | 2.27 | 1.90 | 1.49 | 1.89 |
| 31 | 4.30 | F 89% | −0.92 | 3.84 | 4.93 | 2.62 |
| 32 | 4.35 | F 91% | −0.81 | 3.66 | 4.68 | 2.51 |
| 33 | 4.46 | F 80% | 1.20 | 0.58 | −0.04 | 0.58 |
| 34 | 4.50 | F 87% | 1.44 | 0.86 | 0.59 | 0.96 |
| 35 | 4.54 | F 96% | 2.37 | 1.35 | 0.45 | 1.39 |
| 36 | 4.74 | F 78% | 2.45 | 1.52 | 0.38 | 1.45 |
| 37 | 4.78 | F 92% | 0.08 | 3.42 | 4.28 | 2.59 |
| 38 | 4.82 | F 85% | 0.26 | 3.50 | 3.10 | 2.29 |
| 39 | 4.87 | F 92% | 0.26 | 3.37 | 4.29 | 2.64 |
| 40 | 5.01 | F 88% | 0.63 | 3.11 | 2.52 | 2.09 |
| 41 | 5.38 | F 96% | 1.52 | −0.25 | −0.10 | 0.39 |
| 42 | 5.66 | F 74% | 1.55 | −0.51 | −0.17 | 0.29 |
| 43 | 6.30 | F 78% | 0.23 | −0.02 | 0.42 | 0.21 |
| 44 | 6.55 | F 82% | 0.30 | 0.05 | 0.51 | 0.29 |
| 45 | 6.90 | F 90% | 0.12 | 0.96 | 1.09 | 0.72 |
| 46 | 6.95 | F 97% | 0.08 | 1.74 | 1.54 | 1.12 |
| 47 | 7.00 | F 87% | 0.89 | 0.01 | 0.18 | 0.36 |
| 48 | 7.05 | F 90% | 0.41 | 1.09 | 1.02 | 0.84 |
| 49 | 7.12 | F 84% | 0.60 | 0.46 | 0.57 | 0.55 |
| 50 | 7.20 | F 89% | 0.94 | 0.05 | 0.26 | 0.41 |
| 51 | 7.60 | F 90% | 1.01 | 0.71 | 0.25 | 0.66 |
| 52 | 7.75 | F 92% | 0.95 | 0.75 | 0.20 | 0.64 |
| 53 | 14.93 | F 81% | −0.02 | 0.10 | 0.13 | 0.07 |
| 54 | 15.16 | F 96% | 0.13 | 0.13 | 0.32 | 0.19 |
| 55 | 15.28 | F 96% | 0.11 | 0.13 | 0.26 | 0.17 |
| 56 | 15.48 | F 96% | 0.13 | 0.09 | 0.29 | 0.17 |
| 57 | 15.73 | F 85% | 0.01 | 0.09 | 0.25 | 0.12 |
| 58 | 15.85 | F 90% | 0.17 | 0.10 | 0.30 | 0.19 |
| 59 | 15.91 | F 83% | 0.10 | 0.16 | 0.17 | 0.14 |
| 60 | 16.23 | F 81% | 0.15 | 0.12 | 0.10 | 0.12 |

Over the whole mesh, with the branches numbered by frequency at each wave vector:

| Branch | Range (THz) | Mean γ | Its standard deviation | Heat capacity at 300 K (k) | Mostly |
| --- | --- | --- | --- | --- | --- |
| 1 | 0.09i to 1.08 | 1.97 | 0.57 | 0.994 | Xe 68% |
| 2 | 0.17 to 1.15 | 1.60 | 0.48 | 0.998 | Xe 64% |
| 3 | 0.32 to 1.33 | 1.69 | 0.48 | 0.997 | Xe 53% |
| 4 | 0.45 to 1.38 | 1.78 | 0.49 | 0.997 | Xe 53% |
| 5 | 0.70 to 1.74 | 1.91 | 0.47 | 0.996 | Xe 54% |
| 6 | 0.96 to 1.78 | 1.88 | 0.42 | 0.996 | Xe 57% |
| 7 | 1.05 to 1.85 | 1.76 | 0.40 | 0.995 | Xe 49% |
| 8 | 1.20 to 1.88 | 1.81 | 0.48 | 0.995 | Xe 48% |
| 9 | 1.37 to 1.96 | 1.73 | 0.66 | 0.994 | Xe 40% |
| 10 | 1.42 to 1.99 | 1.62 | 0.58 | 0.993 | Rb 45% |
| 11 | 1.55 to 2.06 | 1.61 | 0.63 | 0.993 | Rb 42% |
| 12 | 1.63 to 2.12 | 1.65 | 0.51 | 0.992 | Rb 51% |
| 13 | 1.70 to 2.26 | 1.85 | 0.51 | 0.992 | Rb 43% |
| 14 | 1.74 to 2.32 | 1.86 | 0.43 | 0.991 | Rb 47% |
| 15 | 1.78 to 2.40 | 1.76 | 0.51 | 0.990 | Rb 56% |
| 16 | 1.90 to 2.45 | 1.92 | 0.52 | 0.990 | Rb 52% |
| 17 | 1.95 to 2.55 | 1.92 | 0.47 | 0.989 | Rb 51% |
| 18 | 2.02 to 2.65 | 2.04 | 0.54 | 0.988 | Rb 50% |
| 19 | 2.22 to 2.68 | 2.15 | 0.56 | 0.987 | Xe 44% |
| 20 | 2.33 to 2.72 | 2.30 | 0.36 | 0.986 | Xe 42% |
| 21 | 2.55 to 3.00 | 1.92 | 0.58 | 0.985 | Rb 43% |
| 22 | 2.63 to 3.03 | 1.77 | 0.71 | 0.983 | Rb 43% |
| 23 | 2.75 to 3.08 | 1.74 | 0.52 | 0.982 | F 44% |
| 24 | 2.89 to 3.22 | 1.42 | 0.45 | 0.981 | Rb 54% |
| 25 | 2.97 to 3.27 | 1.38 | 0.30 | 0.980 | Rb 65% |
| 26 | 3.03 to 3.31 | 1.39 | 0.25 | 0.979 | Rb 76% |
| 27 | 3.21 to 3.43 | 1.95 | 0.18 | 0.977 | F 79% |
| 28 | 3.36 to 3.60 | 1.90 | 0.13 | 0.975 | F 85% |
| 29 | 3.56 to 3.98 | 1.67 | 0.13 | 0.971 | F 89% |
| 30 | 3.73 to 4.05 | 1.44 | 0.32 | 0.968 | F 88% |
| 31 | 4.13 to 4.35 | 0.93 | 0.40 | 0.963 | F 86% |
| 32 | 4.20 to 4.44 | 1.29 | 0.44 | 0.961 | F 89% |
| 33 | 4.28 to 4.50 | 1.49 | 0.35 | 0.960 | F 89% |
| 34 | 4.31 to 4.57 | 1.58 | 0.33 | 0.959 | F 93% |
| 35 | 4.37 to 4.77 | 1.60 | 0.46 | 0.955 | F 86% |
| 36 | 4.54 to 4.83 | 1.54 | 0.38 | 0.953 | F 88% |
| 37 | 4.76 to 4.93 | 1.98 | 0.50 | 0.951 | F 87% |
| 38 | 4.80 to 4.99 | 1.90 | 0.51 | 0.950 | F 88% |
| 39 | 4.87 to 5.26 | 2.04 | 0.37 | 0.948 | F 90% |
| 40 | 5.04 to 5.33 | 1.71 | 0.32 | 0.946 | F 87% |
| 41 | 5.35 to 6.22 | 1.30 | 0.46 | 0.931 | F 92% |
| 42 | 5.38 to 6.48 | 1.22 | 0.43 | 0.926 | F 93% |
| 43 | 6.15 to 6.70 | 0.92 | 0.35 | 0.917 | F 90% |
| 44 | 6.28 to 6.83 | 0.72 | 0.30 | 0.912 | F 87% |
| 45 | 6.48 to 6.90 | 0.64 | 0.26 | 0.909 | F 86% |
| 46 | 6.63 to 7.19 | 0.59 | 0.19 | 0.904 | F 85% |
| 47 | 6.80 to 7.22 | 0.54 | 0.20 | 0.902 | F 86% |
| 48 | 6.89 to 7.29 | 0.55 | 0.19 | 0.899 | F 86% |
| 49 | 7.15 to 7.45 | 0.52 | 0.08 | 0.893 | F 87% |
| 50 | 7.20 to 7.60 | 0.59 | 0.08 | 0.889 | F 87% |
| 51 | 7.47 to 7.73 | 0.54 | 0.09 | 0.884 | F 88% |
| 52 | 7.65 to 7.89 | 0.60 | 0.07 | 0.880 | F 88% |
| 53 | 14.66 to 15.11 | 0.10 | 0.02 | 0.636 | F 85% |
| 54 | 15.00 to 15.25 | 0.14 | 0.06 | 0.627 | F 91% |
| 55 | 15.11 to 15.44 | 0.14 | 0.02 | 0.623 | F 91% |
| 56 | 15.33 to 15.67 | 0.15 | 0.01 | 0.616 | F 91% |
| 57 | 15.41 to 15.83 | 0.16 | 0.03 | 0.611 | F 90% |
| 58 | 15.42 to 15.93 | 0.16 | 0.02 | 0.608 | F 89% |
| 59 | 15.61 to 16.79 | 0.18 | 0.03 | 0.597 | F 88% |
| 60 | 15.63 to 17.27 | 0.16 | 0.03 | 0.591 | F 84% |

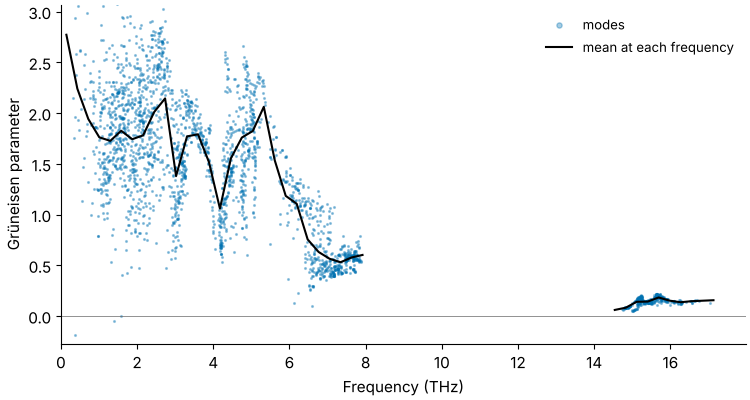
The volume Grüneisen parameters of 2,500 modes of S3 picked at random from the mesh, of which 2 lie outside the plot. A positive one softens as the crystal swells. Modes with a negative one hold 0.1% of the heat capacity at 300 K.

#### Expansion to first order

Warming at a fixed cell builds up a thermal pressure, positive in compression, whose slope with temperature is Σ c·γᵢ/V over the modes, where c is a mode's heat capacity. Letting the cell yield turns that into α = S·Σ c·γ/V. At 300 K, Cv = 2.7468 k per atom and V = 21.414 Å³ per atom, so Cv/V = 1.7710 MPa/K.

| Direction | γ, weighted by heat capacity | Thermal pressure's slope (MPa/K) | α (10⁻⁶/K) |
| --- | --- | --- | --- |
| xx | 1.315 | 2.330 | 81.30 |
| yy | 1.384 | 2.451 | 36.33 |
| zz | 1.492 | 2.643 | 22.52 |
| yz | 0.000 | 0.000 | 0.00 |
| xz | −0.084 | −0.149 | −43.58 |
| xy | 0.000 | 0.000 | 0.00 |

The first three add up to a volume coefficient of 140.2×10⁻⁶/K, and the shears are engineering strains. The tensor's principal values are 15.3, 36.3, 88.5×10⁻⁶/K. Zero-point motion alone swells the static cell by 1.13% in volume. The heat capacity at constant pressure adds T·V·α·C·α, which is 0.1603 k per atom at 300 K.

| T (K) | γ = αBV/Cv | α along a (10⁻⁶/K) | along b | along c | α volume | Volume over the static one (%) | Cp (J/(K mol of atoms)) |
| --- | --- | --- | --- | --- | --- | --- | --- |
| 30 | 1.876 | 31.43 | 9.41 | 4.69 | 45.24 | 1.182 | 5.401 |
| 40 | 1.815 | 41.90 | 13.60 | 8.06 | 63.12 | 1.236 | 7.805 |
| 50 | 1.765 | 50.05 | 17.32 | 10.87 | 77.66 | 1.307 | 9.897 |
| 75 | 1.664 | 62.96 | 24.35 | 15.70 | 102.22 | 1.534 | 13.896 |
| 100 | 1.593 | 69.85 | 28.69 | 18.47 | 116.09 | 1.809 | 16.578 |
| 125 | 1.540 | 73.83 | 31.33 | 20.14 | 124.32 | 2.110 | 18.464 |
| 150 | 1.498 | 76.31 | 33.01 | 21.21 | 129.51 | 2.428 | 19.876 |
| 200 | 1.437 | 79.08 | 34.87 | 22.49 | 135.37 | 3.092 | 21.872 |
| 250 | 1.397 | 80.49 | 35.80 | 23.19 | 138.40 | 3.777 | 23.211 |
| 300 | 1.371 | 81.30 | 36.33 | 23.62 | 140.16 | 4.474 | 24.171 |
| 350 | 1.353 | 81.81 | 36.66 | 23.90 | 141.26 | 5.178 | 24.900 |

Under 30 K the mesh is too coarse for the few modes that count. By 400 K the strain from warming has passed 1.7% in the mean or 3% in one direction, and a theory of first order gives no value.

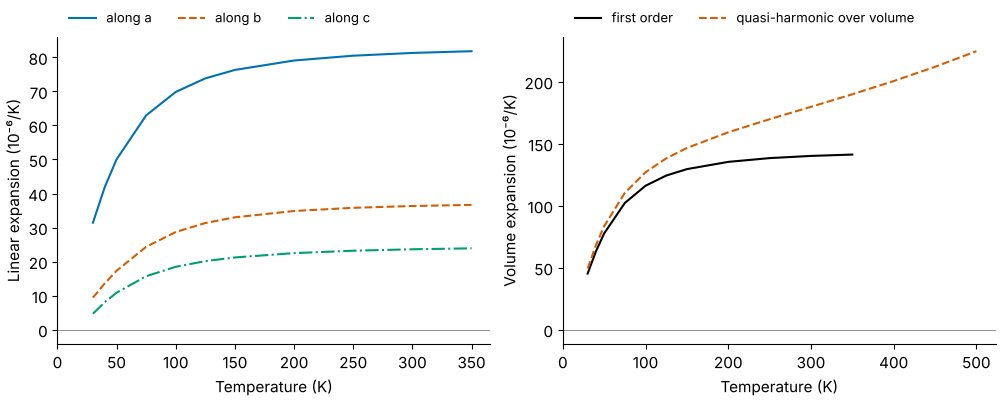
The coefficients of thermal expansion of S3, along the conventional cell's axes to first order (left) and of its volume (right). The first-order curves end before the strain from warming passes 1.7% in the mean or 3% in one direction. The quasi-harmonic curve ends where its least free energy leaves the volumes in the fit, or at 1,000 K.

#### The quasi-harmonic approximation over volume

At each of these volumes the cell's shape and the atoms were relaxed in the static potential, and the phonons were calculated again. Energies are in meV per atom, the static one being measured from the static minimum.

| Change (%) | Volume (Å³/atom) | Static energy | Static pressure (GPa) | Lowest mode (THz) | Mean (THz) | Phonons' free energy at 0 K | 300 K | 600 K | 900 K | In the fit |
| --- | --- | --- | --- | --- | --- | --- | --- | --- | --- | --- |
| −3.5 | 20.665 | 1.56 | 0.698 | 0.06i | 5.498 | 34.11 | −28.58 | −170.58 | −351.89 | yes |
| −2.0 | 20.986 | 0.49 | 0.375 | 0.08i | 5.428 | 33.68 | −30.17 | −173.67 | −356.50 | yes |
| −1.0 | 21.200 | 0.12 | 0.180 | 0.07i | 5.385 | 33.40 | −31.19 | −175.65 | −359.46 | yes |
| 0.0 | 21.414 | 0.00 | 0.000 | 0.08i | 5.342 | 33.14 | −32.21 | −177.64 | −362.43 | yes |
| 1.0 | 21.628 | 0.11 | −0.166 | 0.10i | 5.300 | 32.88 | −33.27 | −179.73 | −365.55 | yes |
| 2.0 | 21.842 | 0.44 | −0.316 | 0.11i | 5.260 | 32.63 | −34.33 | −181.81 | −368.65 | yes |
| 3.5 | 22.164 | 1.28 | −0.518 | 0.11i | 5.205 | 32.29 | −35.75 | −184.58 | −372.79 | yes |
| 5.0 | 22.485 | 2.50 | −0.694 | 0.12i | 5.154 | 31.98 | −37.14 | −187.31 | −376.87 | yes |
| 7.0 | 22.913 | 4.62 | −0.887 | 0.14i | 5.091 | 31.58 | −39.09 | −191.14 | −382.60 | yes |
| 9.5 | 23.448 | 7.89 | −1.055 | 0.14i | 5.024 | 31.17 | −41.22 | −195.32 | −388.82 | yes |

Modes that are imaginary or under 0.1 THz are left out of the sums, and take their entropy with them. So the fit uses the longest run of volumes round the static one in which a real lowest mode keeps a third of its frequency, the share that is left out changes by under 0.05%, the cell relaxed, and the results lie on smooth curves.

The static energy is fitted by a third-order Birch–Murnaghan curve, which gives the calculated pressures within 0.02 GPa, and the phonons' free energy by a parabola, which misses it at 300 K by at most 0.059 meV per atom. Their sum F is least at the equilibrium volume. There B = V·∂²F/∂V², α = (∂s/∂V)/B with s the entropy, and Cp = Cv + T·V·B·α².

| T (K) | Volume (Å³/atom) | B (GPa) | α volume (10⁻⁶/K) | The same to first order | Cp (J/(K mol of atoms)) |
| --- | --- | --- | --- | --- | --- |
| 0 | 21.6522 | 16.6 | 0.0 | 0.0 | 0.000 |
| 50 | 21.6940 | 16.2 | 83.5 | 77.7 | 10.095 |
| 75 | 21.7475 | 15.9 | 110.4 | 102.2 | 14.096 |
| 100 | 21.8123 | 15.5 | 127.0 | 116.1 | 16.770 |
| 125 | 21.8846 | 15.2 | 138.2 | 124.3 | 18.653 |
| 150 | 21.9633 | 14.8 | 146.6 | 129.5 | 20.071 |
| 200 | 22.1317 | 14.0 | 159.2 | 135.4 | 22.098 |
| 250 | 22.3147 | 13.2 | 169.8 | 138.4 | 23.499 |
| 300 | 22.5110 | 12.4 | 179.8 | 140.2 | 24.548 |
| 350 | 22.7198 | 11.6 | 189.9 | 141.3 | 25.396 |
| 400 | 22.9425 | 10.9 | 200.6 | none | 26.131 |
| 450 | 23.1798 | 10.1 | 212.0 | none | 26.806 |
| 500 | 23.4345 | 9.3 | 224.6 | none | 27.455 |

By 600 K the least free energy has left the volumes in the fit, and no value is given.

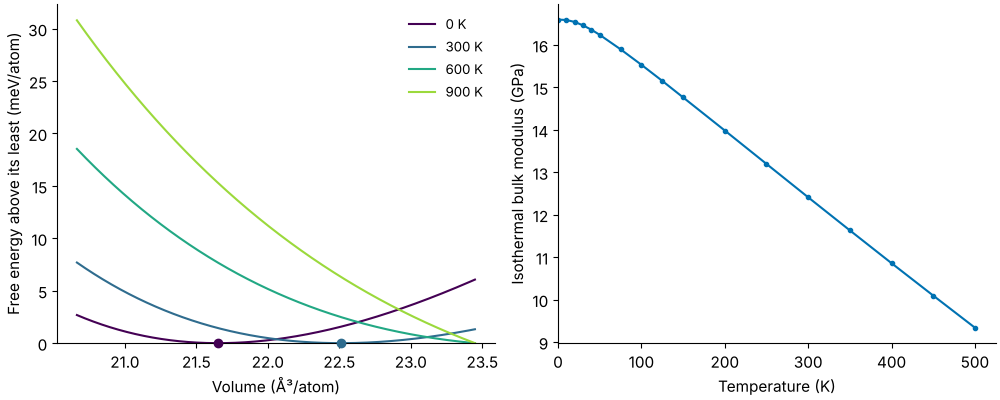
The fitted quasi-harmonic free energy of S3 against volume, each curve measured from its own lowest value, with a dot on each minimum that lies inside the range (left). The bulk modulus is the curvature at the minimum (right).

#### Error bars

The first-order calculation was repeated with a supercell of 720 atoms, a mesh of 14×6×4 and strains of ±1.0%. Its lowest mode is 0.67i THz. At 300 K the two runs give the following.

| Run | α along a (10⁻⁶/K) | along b | along c | α volume | γ = αBV/Cv | Static B (GPa) | Cp (J/(K mol of atoms)) | Entropy (J/(K mol of atoms)) |
| --- | --- | --- | --- | --- | --- | --- | --- | --- |
| Main | 81.30 | 36.33 | 23.62 | 140.16 | 1.37 | 17.32 | 24.17 | 37.69 |
| Repeated | 82.23 | 36.41 | 24.14 | 141.73 | 1.39 | 17.31 | 24.18 | 37.64 |

The fit over volume was repeated without an outer volume.

| Fit | B (GPa) | α volume (10⁻⁶/K) |
| --- | --- | --- |
| All volumes | 12.41 | 179.76 |
| Without the smallest | 12.51 | 178.13 |
| Without the largest | 12.36 | 183.17 |

The potential was tested against r²SCAN+rVV10 in a cell of 20 atoms of S3, at rest and with every atom moved at random by about 0.06 Å along each axis, one way and then the opposite way. The part of the forces that changes sign is harmonic, and the part that keeps its sign is anharmonic.

| Part | DFT's rms force (eV/Å) | The potential's over DFT's, by least squares | Rms miss |
| --- | --- | --- | --- |
| Harmonic | 0.6081 | 0.99 | 7% |
| Anharmonic | 0.1099 | 0.90 | 12% |

Scaling each set of constants to match DFT gives a further row. The expansion goes as the cubic constants over the square of the harmonic ones, γ as their plain ratio, B as the harmonic ones, and the entropy as −1.5R times their logarithm.

| Value | Source | Arithmetic | Change |
| --- | --- | --- | --- |
| Volume expansion, first order (10⁻⁶/K) | supercell, mesh and strain | 141.73 − 140.16 | 1.57 |
| Volume expansion, first order (10⁻⁶/K) | the two theories | 179.76 − 140.16 | 39.60 |
| Volume expansion, first order (10⁻⁶/K) | the potential against DFT | 140.16 × (0.99²/0.90 − 1) | 12.47 |
| Volume expansion, quasi-harmonic over volume (10⁻⁶/K) | the two theories | 140.16 − 179.76 | −39.60 |
| Volume expansion, quasi-harmonic over volume (10⁻⁶/K) | the fit's range | 183.17 − 179.76 | 3.41 |
| Volume expansion, quasi-harmonic over volume (10⁻⁶/K) | the potential against DFT | 179.76 × (0.99²/0.90 − 1) | 16.00 |
| Grüneisen parameter, αBV/Cv | supercell, mesh and strain | 1.39 − 1.37 | 0.02 |
| Grüneisen parameter, αBV/Cv | the two theories | 39.60 × 0.0098, which is BV/Cv in 10⁶ K | 0.39 |
| Grüneisen parameter, αBV/Cv | the potential against DFT | 1.37 × (0.99/0.90 − 1) | 0.14 |
| Cp (J/(K mol of atoms)) | supercell, mesh and strain | 24.18 − 24.17 | 0.01 |
| Cp (J/(K mol of atoms)) | the expansion's bar | 2 × 41.55/140.16 × 1.33, which is Cp − Cv | 0.79 |
| Vibrational entropy (J/(K mol of atoms)) | supercell, mesh and strain | 37.64 − 37.69 | −0.05 |
| Vibrational entropy (J/(K mol of atoms)) | the potential against DFT | 1.5R × ln 0.99 | −0.13 |
| Static bulk modulus (GPa) | supercell, mesh and strain | 17.31 − 17.32 | −0.01 |
| Static bulk modulus (GPa) | the potential against DFT | 17.32 × (1/0.99 − 1) | 0.17 |
| Bulk modulus, quasi-harmonic over volume (GPa) | the fit's range | 12.51 − 12.41 | 0.10 |
| Bulk modulus, quasi-harmonic over volume (GPa) | the potential against DFT | 12.41 × (1/0.99 − 1) | 0.13 |

A value's bar is the root of the sum of the squares of its changes, and at least one in the last place that is printed.

### The polymorph's values

| At 300 K | Value | Error bar | The bar covers |
| --- | --- | --- | --- |
| Volume expansion, first order (10⁻⁶/K) | 140.2 | ±41.5 | supercell, mesh and strain; the two theories; the potential against DFT |
| Volume expansion, quasi-harmonic over volume (10⁻⁶/K) | 179.8 | ±42.8 | the two theories; the fit's range; the potential against DFT |
| Grüneisen parameter, αBV/Cv | 1.37 | ±0.41 | supercell, mesh and strain; the two theories; the potential against DFT |
| Cp (J/(K mol of atoms)) | 24.17 | ±0.79 | supercell, mesh and strain; the expansion's bar |
| Vibrational entropy (J/(K mol of atoms)) | 37.69 | ±0.14 | supercell, mesh and strain; the potential against DFT |
| Static bulk modulus (GPa) | 17.3 | ±0.2 | supercell, mesh and strain; the potential against DFT |
| Bulk modulus, quasi-harmonic over volume (GPa) | 12.4 | ±0.2 | the fit's range; the potential against DFT |
| Cp (J/(g K)) | 0.441 | ±0.014 | supercell, mesh and strain; the expansion's bar |
| Debye temperature of the hot limit, from the mean square frequency (K) | 430 | not calculated | nothing |

The linear expansion of S3 at 300 K, to first order and in 10⁻⁶/K, is:

| Run | Along a | Along b | Along c | Least principal value | Middle | Greatest |
| --- | --- | --- | --- | --- | --- | --- |
| Main | 81.3 | 36.3 | 23.6 | 15.3 | 36.3 | 88.5 |
| Repeated with other settings | 82.2 | 36.4 | 24.1 | 16.5 | 36.4 | 88.9 |

As a test, six supercells were drawn from the harmonic phonons' own distribution of displacements, with zero-point motion. This is the rms force that the harmonic constants miss in them, as a share of the whole, at the first of 100, 300 and 600 K where it passes 40%. The test's supercell is smaller than the phonons', and has harmonic constants of its own. A large share need not shift an element's mean frequency much.

| T (K) | All atoms of S3 | F | Rb | Xe |
| --- | --- | --- | --- | --- |
| 300 | 33% | 35% | 45% | 25% |
| 600 | 50% | 55% | 61% | 36% |

No bar covers anharmonicity beyond the quasi-harmonic level or the functional's error. The test against DFT enters only as overall ratios of the forces in a fixed cell, and strains nothing, so the potential's error can be far over these bars, most of all in the bulk modulus. With the force constants interpolated between the supercell's own wave vectors, S3 has imaginary modes down to 0.11i THz, which are left out of any sum that meets them. At q = (1/6, −1/42, −1/14) in the conventional cell's reciprocal axes, interpolation gives 0.11i THz, and a supercell that holds that wave vector gives 0.17 THz. So that mode is an artefact of the interpolation. In S3 50% of the rms force at 600 K isn't harmonic, so its values at that temperature and above are rough. For Rb in S3 45% of the rms force isn't harmonic at 300 K, so that element's motion is rough from there. No separate long-range electric term is added to the phonons, so the splitting of longitudinal from transverse optical modes is missing at Γ and rough near it. Values above room temperature assume that the phase survives.

## Thermal conductivity of the lattice of polymorph S3

The phonons here are calculated in the learned interatomic potential that was used for the structure search.

Phonons carry heat in two ways. Each mode travels as a particle until it is scattered, which gives κ = Σ c·v·v·τ/V from its heat capacity c, group velocity v and lifetime τ. Where branches lie closer together than their widths, heat also passes between them like a wave. That second part, the coherence, comes from the terms of the Green–Kubo formula that join two different branches at one wave vector, each weighted by a Lorentzian of their difference in frequency with the sum of their widths. It is negligible in simple crystals, but its share grows with temperature, and it can dominate in large or soft cells. Both need the modes' widths, and so the cubic part of the energy.

### Polymorph S3

The structure (20 atoms in the primitive cell) is at rest in the potential, and its harmonic constants come from a supercell of 1540 atoms.

#### How anharmonic it is

Six supercells were drawn at each temperature from the harmonic phonons' own distribution of displacements, with zero-point motion and without modes under 0.3 THz. The measure is the rms of the force that the harmonic constants miss, over the rms of the whole force. The test's supercell is smaller than the phonons', and has harmonic constants of its own. Perturbation theory is taken here to be rough where that passes 0.4.

| T (K) | All atoms | F | Rb | Xe |
| --- | --- | --- | --- | --- |
| 100 | 0.188 | 0.198 | 0.274 | 0.164 |
| 300 | 0.326 | 0.353 | 0.446 | 0.247 |
| 600 | 0.505 | 0.549 | 0.607 | 0.363 |

#### Third-order force constants

Each atom of the primitive cell was moved by ±0.03 Å along each axis, together with each atom within 6.05 Å of it, in a supercell of 120 atoms. That took 27,648 supercells. From the force F on a third atom, Φ = −[F(+,+) − F(+,−) − F(−,+) + F(−,−)]/(4h²), where h is the step. The constants were kept for the 14,336 ordered sets of three atoms, the first in the primitive cell, that all lie within that range of one another. They should not depend on the order of the three, and averaging over the orders changed them by 0.49%. They should also sum to zero over any one atom, since moving the whole crystal costs nothing. The cut-off breaks that rule slightly, and restoring it changed them by 0.82%.

#### Widths

A mode decays into two others, or merges with one, at a rate given by the golden rule, and its width is that rate over 2π. The sum runs over a mesh of 312 wave vectors, of which 98 are distinct, with tetrahedra for the conservation of energy. Natural isotopes add a width that doesn't depend on temperature. Widths here are full widths in THz, and a lifetime is τ = 1/(2π × width). These are the optical modes at Γ. The rule fails for a mode that is wider than its frequency, and overstates the isotopes' width in a flat branch. No separate long-range electric term is added to the phonons, so the splitting of longitudinal from transverse optical modes is missing at Γ and rough near it.

| Mode | THz | Width at 100 K | 300 K | 600 K | From isotopes | Lifetime at 300 K (ps) |
| --- | --- | --- | --- | --- | --- | --- |
| 4 | 0.36 | 0.0191 | 0.0633 | 0.1279 | 0.0000 | 2.51 |
| 5 | 0.89 | 0.0053 | 0.0174 | 0.0351 | 0.0000 | 9.15 |
| 6 | 1.00 | 0.0559 | 0.1853 | 0.3742 | 0.0001 | 0.859 |
| 7 | 1.14 | 0.0105 | 0.0352 | 0.0713 | 0.0001 | 4.50 |
| 8 | 1.35 | 0.0145 | 0.0485 | 0.0981 | 0.0001 | 3.28 |
| 9 | 1.36 | 0.0182 | 0.0619 | 0.1254 | 0.0002 | 2.56 |
| 10 | 1.44 | 0.0458 | 0.1475 | 0.2971 | 0.0002 | 1.08 |
| 11 | 1.61 | 0.0069 | 0.0235 | 0.0476 | 0.0001 | 6.74 |
| 12 | 1.79 | 0.0358 | 0.1152 | 0.2321 | 0.0005 | 1.38 |
| 13 | 1.85 | 0.0394 | 0.1332 | 0.2698 | 0.0006 | 1.19 |
| 14 | 1.96 | 0.0485 | 0.1828 | 0.3747 | 0.0005 | 0.868 |
| 15 | 1.97 | 0.0442 | 0.1418 | 0.2855 | 0.0003 | 1.12 |
| 16 | 2.02 | 0.0530 | 0.2115 | 0.4361 | 0.0005 | 0.751 |
| 17 | 2.06 | 0.0242 | 0.0825 | 0.1673 | 0.0003 | 1.92 |
| 18 | 2.10 | 0.0639 | 0.2283 | 0.4657 | 0.0006 | 0.695 |
| 19 | 2.27 | 0.0409 | 0.1306 | 0.2631 | 0.0003 | 1.22 |
| 20 | 2.31 | 0.0652 | 0.2085 | 0.4200 | 0.0001 | 0.763 |
| 21 | 2.66 | 0.1141 | 0.3606 | 0.7256 | 0.0001 | 0.441 |
| 22 | 2.77 | 0.0780 | 0.2363 | 0.4733 | 0.0003 | 0.673 |
| 23 | 2.77 | 0.0746 | 0.2331 | 0.4686 | 0.0003 | 0.682 |
| 24 | 3.12 | 0.0514 | 0.1603 | 0.3221 | 0.0004 | 0.990 |
| 25 | 3.27 | 0.0527 | 0.1691 | 0.3408 | 0.0004 | 0.939 |
| 26 | 3.32 | 0.0515 | 0.1669 | 0.3368 | 0.0001 | 0.953 |
| 27 | 3.43 | 0.1484 | 0.4690 | 0.9443 | 0.0000 | 0.339 |
| 28 | 3.46 | 0.0691 | 0.2216 | 0.4471 | 0.0000 | 0.718 |
| 29 | 3.65 | 0.1622 | 0.5007 | 1.0057 | 0.0000 | 0.318 |
| 30 | 3.94 | 0.1489 | 0.4459 | 0.8925 | 0.0000 | 0.357 |
| 31 | 4.30 | 0.1635 | 0.5462 | 1.1053 | 0.0000 | 0.291 |
| 32 | 4.35 | 0.1609 | 0.5312 | 1.0737 | 0.0000 | 0.300 |
| 33 | 4.46 | 0.1182 | 0.3654 | 0.7340 | 0.0001 | 0.435 |
| 34 | 4.50 | 0.1122 | 0.3622 | 0.7307 | 0.0000 | 0.439 |
| 35 | 4.54 | 0.1731 | 0.5215 | 1.0450 | 0.0000 | 0.305 |
| 36 | 4.74 | 0.2292 | 0.6830 | 1.3669 | 0.0002 | 0.233 |
| 37 | 4.78 | 0.1717 | 0.5766 | 1.1678 | 0.0000 | 0.276 |
| 38 | 4.82 | 0.1662 | 0.5492 | 1.1104 | 0.0001 | 0.290 |
| 39 | 4.87 | 0.2190 | 0.7308 | 1.4791 | 0.0000 | 0.218 |
| 40 | 5.01 | 0.1594 | 0.4921 | 0.9881 | 0.0000 | 0.323 |
| 41 | 5.38 | 0.0672 | 0.1957 | 0.3905 | 0.0000 | 0.813 |
| 42 | 5.66 | 0.1165 | 0.3308 | 0.6583 | 0.0000 | 0.481 |
| 43 | 6.30 | 0.0208 | 0.0576 | 0.1143 | 0.0001 | 2.76 |
| 44 | 6.55 | 0.0370 | 0.1002 | 0.1984 | 0.0005 | 1.58 |
| 45 | 6.90 | 0.3619 | 0.9433 | 1.8582 | 0.0001 | 0.169 |
| 46 | 6.95 | 0.7796 | 2.0236 | 3.9844 | 0.0000 | 0.0786 |
| 47 | 7.00 | 0.0961 | 0.2484 | 0.4896 | 0.0005 | 0.639 |
| 48 | 7.05 | 0.3567 | 0.9192 | 1.8085 | 0.0001 | 0.173 |
| 49 | 7.12 | 0.0840 | 0.2166 | 0.4264 | 0.0003 | 0.734 |
| 50 | 7.20 | 0.1220 | 0.3078 | 0.6042 | 0.0002 | 0.517 |
| 51 | 7.60 | 0.1476 | 0.3743 | 0.7367 | 0.0004 | 0.425 |
| 52 | 7.75 | 0.1024 | 0.2654 | 0.5245 | 0.0002 | 0.599 |
| 53 | 14.93 | 0.0052 | 0.0132 | 0.0261 | 0.0015 | 10.8 |
| 54 | 15.16 | 0.0121 | 0.0261 | 0.0501 | 0.0007 | 5.94 |
| 55 | 15.28 | 0.0223 | 0.0411 | 0.0766 | 0.0005 | 3.83 |
| 56 | 15.48 | 0.0174 | 0.0314 | 0.0582 | 0.0012 | 4.88 |
| 57 | 15.73 | 0.0019 | 0.0057 | 0.0115 | 0.0018 | 21.1 |
| 58 | 15.85 | 0.0028 | 0.0083 | 0.0165 | 0.0016 | 16.1 |
| 59 | 15.91 | 0.0022 | 0.0062 | 0.0122 | 0.0025 | 18.3 |
| 60 | 16.23 | 0.0034 | 0.0090 | 0.0176 | 0.0013 | 15.6 |

Over the whole mesh at 300 K, with the branches numbered by frequency and the means weighted by heat capacity:

| Branch | Mean THz | Heat capacity (kJ/(m³ K)) | Mean speed (km/s) | Mean width (THz) | Particle conductivity (mW/(m K)) |
| --- | --- | --- | --- | --- | --- |
| 1 | 0.78 | 32.1 | 0.793 | 0.0671 | 36.6 |
| 2 | 0.93 | 32.1 | 0.780 | 0.0652 | 53.1 |
| 3 | 1.08 | 32.1 | 0.836 | 0.0730 | 31.2 |
| 4 | 1.16 | 32.1 | 0.856 | 0.0809 | 52.4 |
| 5 | 1.32 | 32.1 | 0.755 | 0.0929 | 20.1 |
| 6 | 1.42 | 32.1 | 0.648 | 0.1032 | 11.0 |
| 7 | 1.50 | 32.1 | 0.696 | 0.1064 | 12.9 |
| 8 | 1.59 | 32.1 | 0.833 | 0.1130 | 16.3 |
| 9 | 1.67 | 32.0 | 0.755 | 0.1174 | 10.9 |
| 10 | 1.76 | 32.0 | 0.698 | 0.1143 | 12.7 |
| 11 | 1.84 | 32.0 | 0.647 | 0.1182 | 7.8 |
| 12 | 1.91 | 32.0 | 0.522 | 0.1284 | 6.0 |
| 13 | 2.00 | 32.0 | 0.687 | 0.1297 | 8.4 |
| 14 | 2.06 | 31.9 | 0.624 | 0.1380 | 7.0 |
| 15 | 2.13 | 31.9 | 0.713 | 0.1354 | 9.6 |
| 16 | 2.20 | 31.9 | 0.675 | 0.1607 | 6.6 |
| 17 | 2.28 | 31.9 | 0.696 | 0.1595 | 6.4 |
| 18 | 2.37 | 31.9 | 0.711 | 0.1712 | 7.4 |
| 19 | 2.47 | 31.8 | 0.592 | 0.1958 | 4.5 |
| 20 | 2.55 | 31.8 | 0.566 | 0.2092 | 4.2 |
| 21 | 2.71 | 31.7 | 0.517 | 0.2231 | 2.9 |
| 22 | 2.79 | 31.7 | 0.583 | 0.2223 | 3.7 |
| 23 | 2.91 | 31.7 | 0.572 | 0.2948 | 4.1 |
| 24 | 3.03 | 31.6 | 0.421 | 0.2667 | 1.8 |
| 25 | 3.11 | 31.6 | 0.495 | 0.2321 | 2.6 |
| 26 | 3.17 | 31.6 | 0.343 | 0.2306 | 1.3 |
| 27 | 3.31 | 31.5 | 0.269 | 0.4449 | 0.3 |
| 28 | 3.48 | 31.4 | 0.282 | 0.4619 | 0.4 |
| 29 | 3.74 | 31.3 | 0.420 | 0.4416 | 0.8 |
| 30 | 3.88 | 31.2 | 0.418 | 0.4542 | 0.8 |
| 31 | 4.21 | 31.0 | 0.247 | 0.3482 | 0.4 |
| 32 | 4.30 | 31.0 | 0.276 | 0.4207 | 0.4 |
| 33 | 4.38 | 31.0 | 0.312 | 0.4627 | 0.5 |
| 34 | 4.45 | 30.9 | 0.299 | 0.5161 | 0.4 |
| 35 | 4.66 | 30.8 | 0.341 | 0.4214 | 0.6 |
| 36 | 4.74 | 30.7 | 0.295 | 0.3995 | 0.5 |
| 37 | 4.84 | 30.7 | 0.194 | 0.4317 | 0.2 |
| 38 | 4.90 | 30.6 | 0.231 | 0.4464 | 0.3 |
| 39 | 5.02 | 30.6 | 0.317 | 0.5107 | 0.4 |
| 40 | 5.13 | 30.5 | 0.328 | 0.4155 | 0.7 |
| 41 | 5.81 | 30.0 | 1.057 | 0.5364 | 5.6 |
| 42 | 6.02 | 29.8 | 1.248 | 0.5698 | 6.5 |
| 43 | 6.41 | 29.6 | 0.968 | 0.6939 | 3.1 |
| 44 | 6.59 | 29.4 | 0.767 | 0.5529 | 2.6 |
| 45 | 6.71 | 29.3 | 0.645 | 0.5868 | 1.9 |
| 46 | 6.91 | 29.1 | 0.684 | 0.5105 | 2.3 |
| 47 | 7.01 | 29.1 | 0.614 | 0.4697 | 2.7 |
| 48 | 7.10 | 29.0 | 0.557 | 0.4324 | 2.1 |
| 49 | 7.31 | 28.8 | 0.437 | 0.2689 | 1.9 |
| 50 | 7.47 | 28.7 | 0.452 | 0.3514 | 2.0 |
| 51 | 7.64 | 28.5 | 0.312 | 0.4012 | 0.6 |
| 52 | 7.77 | 28.4 | 0.325 | 0.4064 | 0.5 |
| 53 | 14.90 | 20.5 | 0.461 | 0.0377 | 16.2 |
| 54 | 15.15 | 20.2 | 0.256 | 0.0265 | 5.5 |
| 55 | 15.23 | 20.1 | 0.301 | 0.0238 | 9.6 |
| 56 | 15.42 | 19.9 | 0.268 | 0.0188 | 9.4 |
| 57 | 15.56 | 19.7 | 0.433 | 0.0150 | 26.4 |
| 58 | 15.66 | 19.6 | 0.428 | 0.0146 | 21.4 |
| 59 | 15.93 | 19.3 | 0.944 | 0.0309 | 64.5 |
| 60 | 16.10 | 19.1 | 1.198 | 0.0332 | 85.8 |

The heat capacity comes to 1.77 MJ/(m³ K), and the last column to 0.619 W/(m K). The mean mode moves at 0.56 km/s and has a width of 0.28 THz, against a mean spacing between branches of 17.27/60 = 0.29 THz. Weighted by the particle conductivity, the median speed is 1.35 km/s, the median lifetime 3.5 ps and the median mean free path 6.3 nm.

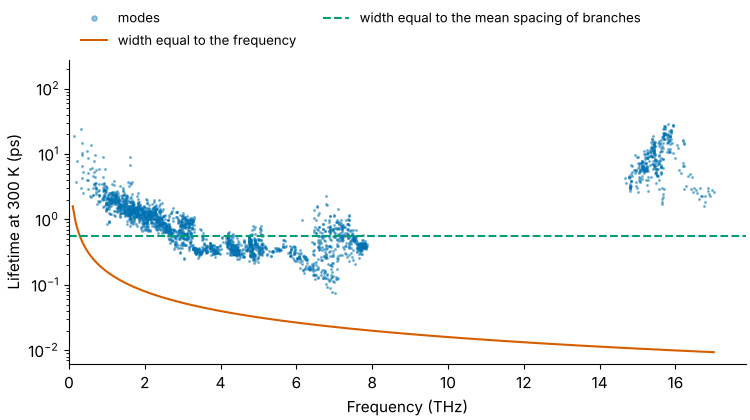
The lifetimes at 300 K of 2,500 modes of S3, picked at random from the mesh's distinct wave vectors. Modes below the dashed line overlap their neighbours, as do some above it where branches crowd. Below the solid line a mode would hardly oscillate, and none of those drawn lies there.

#### The conductivity

Conductivities are in W/(m K). x, y and z are the Cartesian axes in which the conventional cell's unit vectors are a = (1.000, 0.000, 0.000), b = (0.000, 1.000, 0.000), c = (−0.024, 0.000, 1.000).

| T (K) | xx | yy | zz | yz | xz | xy | Mean as particles | Mean between branches | Mean in total | Width ÷ frequency, capped at 100%, mean by heat capacity |
| --- | --- | --- | --- | --- | --- | --- | --- | --- | --- | --- |
| 50 | 1.010 | 3.121 | 3.849 | 0.000 | 0.376 | 0.000 | 2.546 | 0.114 | 2.660 | 1.1% |
| 100 | 0.538 | 1.569 | 2.045 | 0.000 | 0.200 | 0.000 | 1.180 | 0.204 | 1.384 | 2.6% |
| 150 | 0.442 | 1.248 | 1.645 | 0.000 | 0.169 | 0.000 | 0.871 | 0.241 | 1.112 | 3.9% |
| 200 | 0.408 | 1.144 | 1.488 | 0.000 | 0.161 | 0.000 | 0.755 | 0.259 | 1.014 | 5.1% |
| 300 | 0.375 | 1.010 | 1.300 | 0.000 | 0.155 | 0.000 | 0.619 | 0.276 | 0.895 | 7.4% |
| 400 | 0.355 | 0.891 | 1.160 | 0.000 | 0.151 | 0.000 | 0.518 | 0.284 | 0.802 | 9.7% |
| 500 | 0.340 | 0.792 | 1.054 | 0.000 | 0.150 | 0.000 | 0.440 | 0.289 | 0.729 | 12.0% |
| 600 | 0.330 | 0.713 | 0.974 | 0.000 | 0.149 | 0.000 | 0.381 | 0.292 | 0.672 | 14.3% |
| 750 | 0.320 | 0.622 | 0.886 | 0.000 | 0.151 | 0.000 | 0.315 | 0.295 | 0.610 | 17.8% |
| 900 | 0.314 | 0.554 | 0.824 | 0.000 | 0.153 | 0.000 | 0.267 | 0.297 | 0.564 | 21.4% |

At 300 K the principal values are 0.350, 1.01 and 1.33, and the terms between branches give 31% of the mean. From 300 to 600 K the mean goes as T to the power −0.41, where particles with a classical heat capacity would give −1. The value at 50 K hangs on few modes, and is the least sure.

With the heat capacity C, the mean conductivity gives the diffusivity κ/C, which sets how fast a change of temperature spreads, and the effusivity √(κC), which sets how much heat a surface takes up.

| T (K) | κ (W/(m K)) | C (MJ/(m³ K)) | Diffusivity (mm²/s) | Effusivity (W √s/(m² K)) |
| --- | --- | --- | --- | --- |
| 100 | 1.38 | 1.26 | 1.10 | 1320 |
| 300 | 0.895 | 1.77 | 0.505 | 1260 |
| 600 | 0.672 | 1.89 | 0.356 | 1130 |

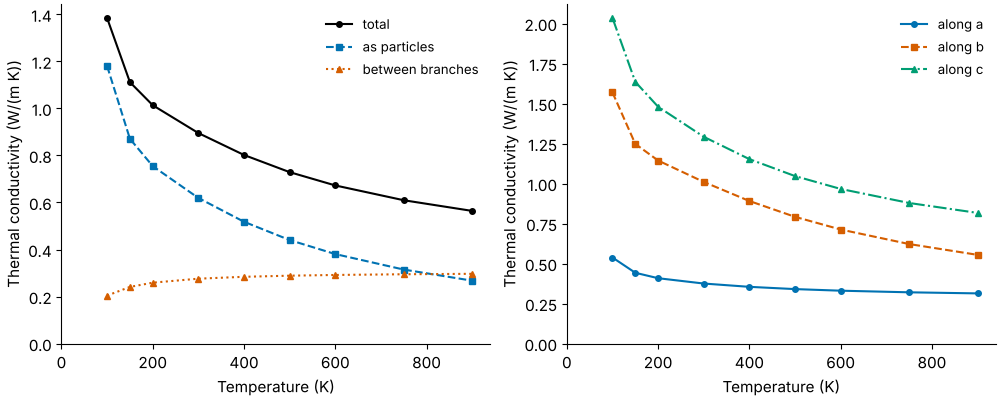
The lattice's thermal conductivity of S3, from the first run (on a mesh, with Lorentzian lines), as the mean over directions with its two parts (left), and in total along the conventional cell's axes (right).

#### Which phonons carry it

| Frequency (THz) | Particle conductivity at 300 K (mW/(m K)) |
| --- | --- |
| 0.00 to 0.86 | 128.8 |
| 0.86 to 1.73 | 123.2 |
| 1.73 to 2.59 | 73.2 |
| 2.59 to 3.46 | 16.9 |
| 3.46 to 4.32 | 2.6 |
| 4.32 to 5.19 | 3.6 |
| 5.19 to 6.05 | 8.8 |
| 6.05 to 6.91 | 13.1 |
| 6.91 to 7.78 | 9.9 |
| 7.78 to 8.64 | 0.2 |
| 8.64 to 9.51 | 0.0 |
| 9.51 to 10.37 | 0.0 |
| 10.37 to 11.24 | 0.0 |
| 11.24 to 12.10 | 0.0 |
| 12.10 to 12.97 | 0.0 |
| 12.97 to 13.83 | 0.0 |
| 13.83 to 14.69 | 0.1 |
| 14.69 to 15.56 | 41.7 |
| 15.56 to 16.42 | 166.2 |
| 16.42 to 17.29 | 30.9 |

| Mean free path up to (nm) | Share of the particle conductivity |
| --- | --- |
| 0.12 | 0.3% |
| 0.24 | 1.8% |
| 0.48 | 5.0% |
| 0.96 | 13.1% |
| 1.9 | 25.3% |
| 3.9 | 38.4% |
| 7.7 | 56.0% |
| 15 | 78.4% |
| 31 | 96.5% |

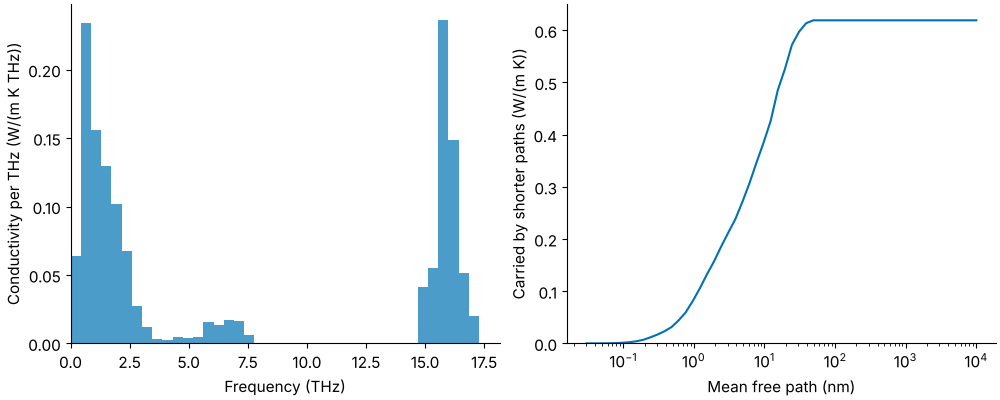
Which phonons of S3 carry the particle part of the conductivity at 300 K, by frequency (left) and accumulated over mean free path (right). Half of it comes from under 2.3 THz, and half from paths shorter than 6.3 nm.

Walls a distance L apart add a rate of about v/L to each mode. This is the mean conductivity with them, taking the terms between branches as unchanged, beside that of an isotopically pure crystal.

| T (K) | Large crystal | L = 10 nm | L = 30 nm | L = 100 nm | L = 1,000 nm | No isotopes |
| --- | --- | --- | --- | --- | --- | --- |
| 100 | 1.38 | 0.771 | 1.01 | 1.20 | 1.36 | 1.40 |
| 300 | 0.895 | 0.659 | 0.770 | 0.846 | 0.889 | 0.934 |
| 600 | 0.672 | 0.561 | 0.620 | 0.654 | 0.670 | 0.689 |

#### Convergence

At 300 K, as means over directions in W/(m K):

| Run | Wave vectors | Range of the constants (Å) | As particles | Between branches | Total |
| --- | --- | --- | --- | --- | --- |
| Main | 312 | 6.05 | 0.619 | 0.276 | 0.895 |
| Coarser mesh | 100 | 6.05 | 0.582 | 0.262 | 0.845 |
| Coarser mesh and shorter range | 100 | 4.94 | 0.623 | 0.262 | 0.885 |

The bar below also uses the test against r²SCAN+rVV10 that was made for the thermal expansion, in which the potential's harmonic forces were 0.99 times DFT's, and its anharmonic ones 0.90 times.

The runs' differences give an error bar on the mean at 300 K. Where the finer mesh gives more, what a mesh misses is taken to go as its spacing. The particle part goes as the harmonic constants to the power 3.5, over the square of the cubic ones, and the coherence roughly as the root of the harmonic ones. Scaling each set to match DFT's forces gives the last two rows.

| Source | Arithmetic | Change (W/(m K)) |
| --- | --- | --- |
| Mesh, carried on to an endless one | (0.895 − 0.845)/(∛(312/100) − 1) | 0.108 |
| Range of the constants | 0.885 − 0.845 | 0.040 |
| The potential against DFT, in the particle part | 0.619 × (0.90²/0.99^3.5 − 1) | −0.100 |
| The potential against DFT, in the coherence | 0.276 × (1/√0.99 − 1) | 0.001 |

The root of the sum of their squares is 0.153 W/(m K).

A finite mesh misses the longest sound waves, and relaxation times treat collisions that keep the crystal momentum as if they resisted the flow. Both tend to make the value too low, and leaving out four-phonon scattering and defects makes it too high.

### The polymorph's values

At 300 K the mean is 0.90 ± 0.15 W/(m K). That bar is the mean's alone, and covers the mesh and the range of the third-order constants, and the potential's difference from DFT. It doesn't cover the harmonic supercell's size, four-phonon scattering, the shift of frequencies with temperature or defects, which may matter more.

At 300 K S3 conducts 0.375, 1.01 and 1.29 W/(m K) along its conventional axes a, b and c. Half of its particle part comes from mean free paths under 6.3 nm, and grains of 30 nm would bring the mean down to 0.770 W/(m K).

The formula for the coherence counts beating within one layer, chain or molecular unit as flow, even where no force joins that unit to the next. So it can overstate the conductivity across weak bonds, and with it the mean, which the bar doesn't cover. With the force constants interpolated between the supercell's own wave vectors, S3 has imaginary modes down to 0.11i THz, which are left out of any sum that meets them. At q = (1/6, −1/42, −1/14) in the conventional cell's reciprocal axes, interpolation gives 0.11i THz, and a supercell that holds that wave vector gives 0.17 THz. So that mode is an artefact of the interpolation. In S3 50% of the rms force at 600 K isn't harmonic, so its values at that temperature and above are rough. For Rb in S3 45% of the rms force isn't harmonic at 300 K, so that element's motion is rough from there. No separate long-range electric term is added to the phonons, so the splitting of longitudinal from transverse optical modes is missing at Γ and rough near it. The values are for a perfect crystal, and assume that the phase survives at each temperature.



Further known sources of error: the mesh of k-points or wave vectors.

## Inelastic neutron scattering of polymorph S3

The phonons here are calculated in the learned interatomic potential that was used for the structure search.

A neutron that creates a phonon loses that phonon's energy, so the scattering at each momentum transfer Q maps the spectrum. For one mode of angular frequency ω and eigenvector e, the strength is |Σ b·exp(−Q·U·Q/2)·(Q·e)/√m|²·(n + 1)·ħ/(2ω). Σ runs over the primitive cell's N atoms, b is the natural element's coherent scattering length in pymatgen's table, U the atom's mean square displacement, m its mass and n the mode's occupation. The dynamical matrix is taken at Q with the atoms' positions in its phases, so e already holds the phase factor through which the atoms interfere. S(Q, E) is the sum of the strengths in an energy bin, averaged over the directions of Q, and divided by N and by the bin's width. Modes under 0.1 THz are left out.

### Polymorph S3

The phonons are the learned potential's, from a supercell of 1540 atoms. In each of 40 shells of Q, 0.25 1/Å thick, 100 vectors were drawn at random. The table gives S(Q, E) in thousandths of fm² per meV and atom, averaged over ranges of Q in 1/Å. Empty rows are skipped. Below the optical modes the scattering comes from few of the vectors, and is the least sure. Warming fills the low modes, but its thermal factor also weakens every one-phonon line, so the warm spectrum can lie under the cold one at high energies.

| Energy (meV) | 20 K, Q 0 to 2 | 20 K, Q 2 to 4 | 20 K, Q 4 to 6 | 20 K, Q 6 to 8 | 20 K, Q 8 to 10 | 300 K, Q 2 to 10 |
| --- | --- | --- | --- | --- | --- | --- |
| 0.0 to 1.9 | 5.2 | 15.8 | 53.6 | 90.1 | 248.5 | 312.5 |
| 1.9 to 3.7 | 2.6 | 44.1 | 106.3 | 178.8 | 311.0 | 372.7 |
| 3.7 to 5.6 | 6.9 | 82.7 | 236.2 | 365.0 | 525.6 | 528.3 |
| 5.6 to 7.4 | 6.9 | 84.8 | 204.6 | 380.0 | 491.9 | 420.5 |
| 7.4 to 9.3 | 7.0 | 82.4 | 184.1 | 358.8 | 462.4 | 332.8 |
| 9.3 to 11.1 | 6.6 | 58.8 | 124.1 | 251.7 | 343.3 | 190.1 |
| 11.1 to 13.0 | 6.9 | 53.7 | 136.3 | 238.8 | 317.8 | 149.2 |
| 13.0 to 14.9 | 7.3 | 45.3 | 117.9 | 184.7 | 236.8 | 100.7 |
| 14.9 to 16.7 | 5.3 | 27.5 | 76.5 | 120.6 | 158.3 | 55.5 |
| 16.7 to 18.6 | 9.9 | 55.4 | 141.2 | 225.2 | 309.5 | 109.7 |
| 18.6 to 20.4 | 9.4 | 50.5 | 122.8 | 212.3 | 276.4 | 109.9 |
| 20.4 to 22.3 | 5.2 | 26.6 | 65.4 | 109.0 | 145.8 | 59.4 |
| 22.3 to 24.1 | 1.3 | 6.4 | 17.9 | 26.3 | 39.0 | 14.3 |
| 24.1 to 26.0 | 2.0 | 12.7 | 32.6 | 52.9 | 74.4 | 25.2 |
| 26.0 to 27.9 | 2.9 | 22.7 | 59.2 | 90.3 | 123.5 | 36.1 |
| 27.9 to 29.7 | 4.0 | 27.2 | 63.0 | 108.1 | 144.3 | 36.0 |
| 29.7 to 31.6 | 3.7 | 21.9 | 49.3 | 84.0 | 103.5 | 25.4 |
| 31.6 to 33.4 | 2.4 | 13.5 | 28.1 | 46.4 | 60.0 | 14.2 |
| 59.4 to 61.3 | 0.2 | 1.3 | 3.6 | 5.3 | 9.5 | 1.7 |
| 61.3 to 63.2 | 1.4 | 8.3 | 23.4 | 39.2 | 59.9 | 11.0 |
| 63.2 to 65.0 | 2.3 | 13.0 | 34.9 | 57.3 | 87.4 | 16.2 |
| 65.0 to 66.9 | 0.7 | 5.5 | 11.3 | 21.1 | 30.1 | 5.8 |
| 66.9 to 68.7 | 0.2 | 1.5 | 3.6 | 5.4 | 9.9 | 1.7 |
| 68.7 to 70.6 | 0.1 | 0.9 | 1.5 | 2.4 | 4.0 | 0.8 |
| 70.6 to 72.4 | 0.0 | 0.1 | 0.1 | 0.3 | 0.4 | 0.1 |

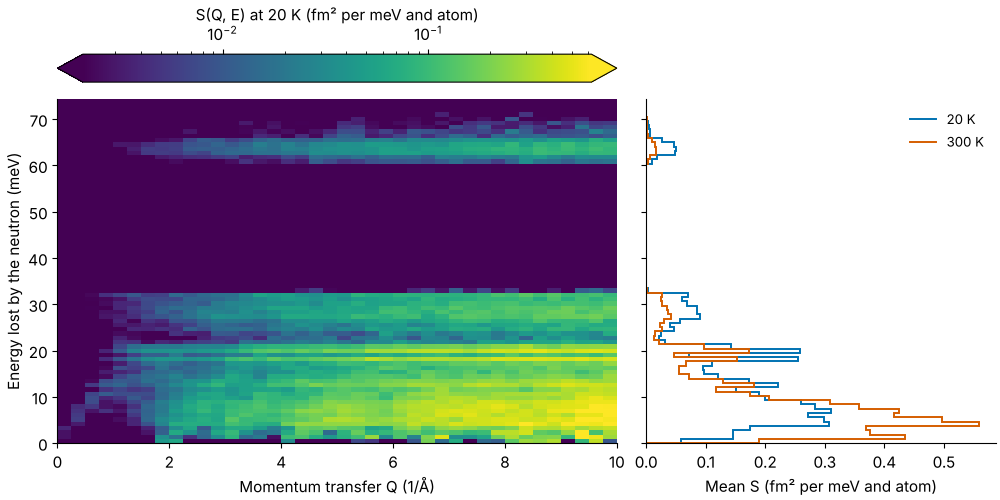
The coherent one-phonon scattering by a powder of S3 at 20 K (left, on a logarithmic scale), and its mean over Q from 2 to 10 1/Å at two temperatures (right). The speckle comes from sampling 100 vectors in each shell of Q.

These are the peaks of the mean spectrum at 20 K. A peak is a bin, 0.93 meV wide, that stands over three combined standard errors above the dip between it and any higher one. The search starts after the first bin that lies wholly above 0.1 THz, and at most the ten highest are listed.

| Energy (meV) | THz | S (fm² per meV and atom) | Standard error of S over ten batches of directions |
| --- | --- | --- | --- |
| 7.0 | 1.68 | 0.3097 | ±0.0080 |
| 12.5 | 3.03 | 0.2222 | ±0.0042 |
| 18.1 | 4.38 | 0.2554 | ±0.0046 |
| 20.0 | 4.83 | 0.2584 | ±0.0023 |
| 27.4 | 6.62 | 0.0904 | ±0.0018 |
| 32.0 | 7.75 | 0.0706 | ±0.0026 |
| 63.6 | 15.38 | 0.0503 | ±0.0013 |

### Limits

As a test, six supercells were drawn from the harmonic phonons' own distribution of displacements, with zero-point motion. This is the rms force that the harmonic constants miss in them, as a share of the whole, at the first of 100, 300 and 600 K where it passes 40%. The test's supercell is smaller than the phonons', and has harmonic constants of its own. A large share need not shift an element's mean frequency much.

| T (K) | All atoms of S3 | F | Rb | Xe |
| --- | --- | --- | --- | --- |
| 300 | 33% | 35% | 45% | 25% |
| 600 | 50% | 55% | 61% | 36% |

The bars cover the sampling alone. Incoherent scattering, absorption, scattering by several phonons and the modes' widths are left out, as is which Q and E an instrument can reach. With the force constants interpolated between the supercell's own wave vectors, S3 has imaginary modes down to 0.11i THz, which are left out of any sum that meets them. At q = (1/6, −1/42, −1/14) in the conventional cell's reciprocal axes, interpolation gives 0.11i THz, and a supercell that holds that wave vector gives 0.17 THz. So that mode is an artefact of the interpolation. In S3 50% of the rms force at 600 K isn't harmonic, so its values at that temperature and above are rough. For Rb in S3 45% of the rms force isn't harmonic at 300 K, so that element's motion is rough from there. No separate long-range electric term is added to the phonons, so the splitting of longitudinal from transverse optical modes is missing at Γ and rough near it.

## Powder patterns and thermal motion of polymorph S3

DFT here is VASP in r²SCAN+rVV10.

The phonons here are calculated in the learned interatomic potential that was used for the structure search.

A powder pattern is how a laboratory would recognise the phase. The lines' places follow from the cell by Bragg's law, λ = 2d sin θ, and their strengths from the structure factor F = Σ f·exp(−2π² g·U·g)·exp(2πi g·r), summed over the atoms. Here g is the reciprocal vector of length 1/d, r an atom's place, U its tensor of mean square displacements, and f its scattering strength. For X-rays f starts at the atomic number and falls with sin θ/λ, and for neutrons it's a fixed length, which doesn't grow with the atomic number. Both come from standard tables for neutral, natural atoms. The wavelength is set to λ = 1.5406 Å (copper Kα₁) throughout.

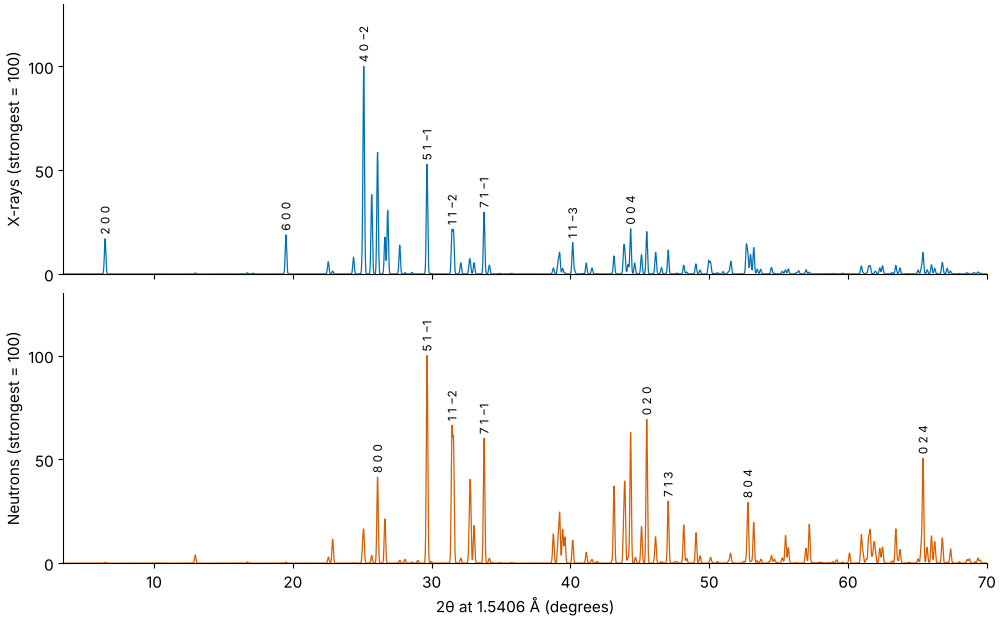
The calculated powder pattern of S3, for X-rays (top) and neutrons (bottom). Lines are given a full width of 0.12°, and some strong peaks are labelled, in the conventional cell of S3, by the reflection that adds the most at their top.

### Polymorph S3

DFT's static cell, in C2/m, has a = 26.615, b = 3.938 and c = 8.106 Å, with α = 90.0°, β = 90.6° and γ = 90.0°. The thermal strain comes from the learned potential's phonons in twelve strained cells. To first order it is the elastic compliance times Σ E·γ/V, where E is a mode's energy with its zero-point part, γ its Grüneisen tensor and V the volume. At 300 K that gives 2.56%, 1.17% and 0.78% along a, b and c. The cell then has a = 27.295, b = 3.984 and c = 8.169 Å, with α = 90.0°, β = 91.4° and γ = 90.0°, which is 4.5% larger in volume. The fractional coordinates are left as DFT's.

#### Thermal motion

An atom of mass m has U = Σ E·e·e*/(m·ω²), averaged over the mesh's wave vectors and summed over the branches, where E is a mode's energy with its zero-point part and e the atom's part of its eigenvector. These come from the learned potential's harmonic phonons, on a mesh of 18×8×6. A finite mesh misses a little of the longest waves' motion. At 300 K the distinct sites have the following, in Å², with B = 8π²U for the mean.

| Element and Wyckoff letter | x | y | z | Least U | Middle | Greatest | Mean U | B |
| --- | --- | --- | --- | --- | --- | --- | --- | --- |
| F i | 0.1937 | 0.5000 | 0.8759 | 0.0206 | 0.0256 | 0.0361 | 0.0274 | 2.16 |
| F i | 0.2997 | 0.0000 | 0.6295 | 0.0201 | 0.0232 | 0.0395 | 0.0276 | 2.18 |
| F i | 0.0304 | 0.0000 | 0.6515 | 0.0196 | 0.0457 | 0.0499 | 0.0384 | 3.03 |
| F i | 0.3909 | 0.0000 | 0.4097 | 0.0200 | 0.0366 | 0.0482 | 0.0350 | 2.76 |
| F i | 0.0298 | 0.5000 | 0.1625 | 0.0200 | 0.0423 | 0.0457 | 0.0360 | 2.84 |
| F i | 0.1009 | 0.0000 | 0.0933 | 0.0218 | 0.0329 | 0.0552 | 0.0366 | 2.89 |
| Rb i | 0.1952 | 0.0000 | 0.6215 | 0.0186 | 0.0200 | 0.0269 | 0.0218 | 1.72 |
| Rb i | 0.2965 | 0.5000 | 0.8733 | 0.0190 | 0.0226 | 0.0257 | 0.0224 | 1.77 |
| Xe i | 0.4336 | 0.5000 | 0.1287 | 0.0173 | 0.0239 | 0.0294 | 0.0235 | 1.86 |
| Xe i | 0.0708 | 0.5000 | 0.3737 | 0.0166 | 0.0216 | 0.0334 | 0.0238 | 1.88 |

| T (K) | Mean U of F | Mean U of Rb | Mean U of Xe |
| --- | --- | --- | --- |
| 0 | 0.0061 | 0.0028 | 0.0022 |
| 100 | 0.0127 | 0.0078 | 0.0082 |
| 200 | 0.0229 | 0.0149 | 0.0159 |
| 300 | 0.0335 | 0.0221 | 0.0237 |
| 400 | 0.0443 | 0.0294 | 0.0315 |
| 600 | 0.0660 | 0.0440 | 0.0472 |
| 900 | 0.0987 | 0.0660 | 0.0708 |

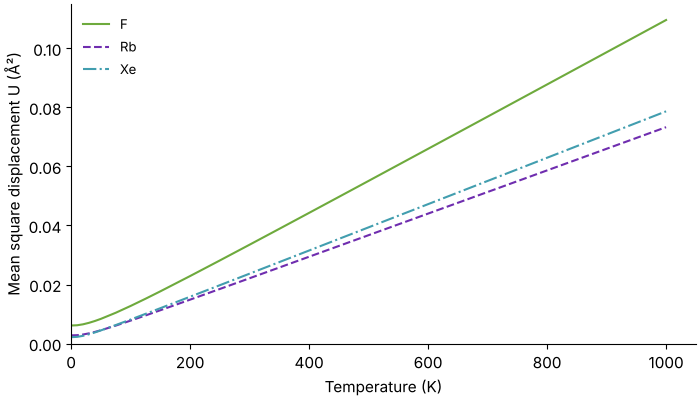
The harmonic mean square displacement along one direction in S3, averaged over directions and over each element's atoms. What remains at 0 K is zero-point motion.

#### The strongest X-ray line, worked through

For 8 0 0, d = 3.4109 Å, so 2θ = 26.10° and sin θ/λ = 0.1466 per Å. Each element's sum is over its atoms in the calculated cell of 20, and holds their phases and thermal factors.

| Element | f (electrons) | Sum, real part | Imaginary part |
| --- | --- | --- | --- |
| F | 7.62 | −1.098 | 0.000 |
| Rb | 31.82 | −3.097 | 0.000 |
| Xe | 46.84 | −3.593 | 0.000 |

Adding f times each sum gives |F| = 275.2 electrons. The line's strength is |F|² times the number of equivalent reflections, 2, times the Lorentz and polarisation factor (1 + cos²2θ)/(sin²θ·cos θ) = 36.4. Neutrons have the same form without the factor 1 + cos²2θ.

#### Lines

From 2θ = 3.1° to 70°, 119 distinct reflections reach 1% of the strongest for X-rays or for neutrons. Reflections that overlap are listed apart.

| h k l | d (Å) | 2θ (°) | Equivalents | X-ray F (electrons) | X-ray strength (strongest = 100) | Neutron F (fm) | Neutron strength (strongest = 100) |
| --- | --- | --- | --- | --- | --- | --- | --- |
| 2 0 0 | 13.6435 | 6.47 | 2 | 35.7 | 28.9 | 1.1 | 0.4 |
| 4 0 0 | 6.8218 | 12.97 | 2 | 12.1 | 0.8 | 7.1 | 3.9 |
| 6 0 0 | 4.5478 | 19.50 | 2 | 115.1 | 32.2 | 3.8 | 0.5 |
| 1 1 0 | 3.9422 | 22.54 | 4 | 30.9 | 3.4 | 1.8 | 0.2 |
| 2 0 −2 | 3.9384 | 22.56 | 2 | 61.2 | 6.7 | 9.1 | 2.2 |
| 2 0 2 | 3.8853 | 22.87 | 2 | 36.1 | 2.3 | 21.2 | 11.5 |
| 3 1 0 | 3.6493 | 24.37 | 4 | 67.3 | 13.8 | 1.9 | 0.2 |
| 1 1 −1 | 3.5551 | 25.03 | 4 | 67.2 | 13.0 | 11.5 | 5.7 |
| 1 1 1 | 3.5452 | 25.10 | 4 | 163.8 | 77.0 | 15.4 | 10.1 |
| 4 0 −2 | 3.5422 | 25.12 | 2 | 256.0 | 93.8 | 14.6 | 4.5 |
| 4 0 2 | 3.4659 | 25.68 | 2 | 218.4 | 65.2 | 13.5 | 3.7 |
| 8 0 0 | 3.4109 | 26.10 | 2 | 275.2 | 100.0 | 45.8 | 41.6 |
| 3 1 −1 | 3.3441 | 26.63 | 4 | 109.3 | 30.2 | 23.7 | 21.4 |
| 3 1 1 | 3.3195 | 26.84 | 4 | 144.7 | 52.2 | 1.2 | 0.1 |
| 5 1 0 | 3.2178 | 27.70 | 4 | 100.7 | 23.6 | 6.2 | 1.4 |
| 8 0 −1 | 3.1754 | 28.08 | 2 | 30.7 | 1.1 | 10.3 | 1.8 |
| 8 0 1 | 3.1200 | 28.59 | 2 | 34.2 | 1.3 | 5.8 | 0.6 |
| 6 0 −2 | 3.0763 | 29.00 | 2 | 7.9 | 0.1 | 9.1 | 1.3 |
| 5 1 −1 | 3.0088 | 29.67 | 4 | 211.6 | 90.1 | 56.8 | 100.0 |
| 6 0 2 | 3.0016 | 29.74 | 2 | 6.0 | 0.0 | 8.7 | 1.2 |
| 1 1 −2 | 2.8411 | 31.46 | 4 | 137.3 | 33.4 | 47.0 | 61.3 |
| 1 1 2 | 2.8310 | 31.58 | 4 | 137.7 | 33.4 | 44.7 | 55.2 |
| 7 1 0 | 2.7863 | 32.10 | 4 | 73.2 | 9.1 | 9.5 | 2.4 |
| 3 1 −2 | 2.7344 | 32.72 | 4 | 77.0 | 9.7 | 24.6 | 15.6 |
| 10 0 0 | 2.7287 | 32.79 | 2 | 85.7 | 6.0 | 50.9 | 33.4 |
| 3 1 2 | 2.7076 | 33.06 | 4 | 75.9 | 9.2 | 26.8 | 18.2 |
| 7 1 −1 | 2.6514 | 33.78 | 4 | 182.7 | 50.7 | 49.5 | 59.6 |
| 7 1 1 | 2.6229 | 34.16 | 4 | 70.0 | 7.3 | 10.0 | 2.4 |
| 7 1 −2 | 2.3206 | 38.77 | 4 | 65.3 | 4.8 | 27.3 | 14.1 |
| 9 1 1 | 2.3015 | 39.11 | 4 | 93.2 | 9.6 | 24.7 | 11.3 |
| 10 0 −2 | 2.2951 | 39.22 | 2 | 176.2 | 17.0 | 50.6 | 23.7 |
| 7 1 2 | 2.2828 | 39.44 | 4 | 64.7 | 4.5 | 29.8 | 16.3 |
| 12 0 0 | 2.2739 | 39.60 | 2 | 40.4 | 0.9 | 37.2 | 12.6 |
| 1 1 −3 | 2.2437 | 40.16 | 4 | 117.2 | 14.3 | 10.8 | 2.1 |
| 10 0 2 | 2.2432 | 40.17 | 2 | 149.1 | 11.5 | 31.8 | 9.0 |
| 1 1 3 | 2.2362 | 40.30 | 4 | 51.1 | 2.7 | 1.3 | 0.0 |
| 3 1 −3 | 2.1923 | 41.14 | 4 | 95.2 | 8.9 | 17.6 | 5.3 |
| 3 1 3 | 2.1716 | 41.55 | 4 | 71.5 | 4.9 | 10.3 | 1.8 |
| 9 1 −2 | 2.0953 | 43.14 | 4 | 129.1 | 14.8 | 48.6 | 36.9 |
| 5 1 3 | 2.0634 | 43.84 | 4 | 151.6 | 19.6 | 35.1 | 18.8 |
| 9 1 2 | 2.0595 | 43.93 | 4 | 130.8 | 14.6 | 47.6 | 34.4 |
| 11 1 −1 | 2.0495 | 44.15 | 4 | 96.0 | 7.7 | 13.5 | 2.8 |
| 0 0 4 | 2.0415 | 44.34 | 2 | 298.6 | 37.1 | 92.1 | 63.2 |
| 11 1 1 | 2.0288 | 44.63 | 4 | 105.0 | 9.0 | 1.0 | 0.0 |
| 2 0 −4 | 2.0264 | 44.68 | 2 | 2.4 | 0.0 | 19.7 | 2.9 |
| 12 0 −2 | 2.0078 | 45.12 | 2 | 198.4 | 15.8 | 49.4 | 17.6 |
| 0 2 0 | 1.9920 | 45.50 | 2 | 297.6 | 34.8 | 98.8 | 69.6 |
| 12 0 2 | 1.9661 | 46.13 | 2 | 193.2 | 14.2 | 42.3 | 12.5 |
| 7 1 −3 | 1.9645 | 46.17 | 4 | 76.5 | 4.4 | 2.0 | 0.1 |
| 14 0 0 | 1.9491 | 46.56 | 2 | 117.5 | 5.1 | 10.7 | 0.8 |
| 7 1 3 | 1.9301 | 47.04 | 4 | 163.7 | 19.5 | 47.2 | 30.0 |
| 11 1 −2 | 1.8878 | 48.16 | 4 | 101.5 | 7.1 | 37.7 | 18.4 |
| 6 0 −4 | 1.8799 | 48.38 | 2 | 67.3 | 1.5 | 18.8 | 2.3 |
| 13 1 0 | 1.8570 | 49.01 | 4 | 65.8 | 2.9 | 0.2 | 0.0 |
| 11 1 2 | 1.8558 | 49.05 | 4 | 93.6 | 5.8 | 34.2 | 14.7 |
| 6 0 4 | 1.8455 | 49.34 | 2 | 98.2 | 3.2 | 23.7 | 3.5 |
| 6 2 0 | 1.8246 | 49.94 | 4 | 79.5 | 4.0 | 2.4 | 0.1 |
| 9 1 −3 | 1.8234 | 49.98 | 4 | 108.1 | 7.4 | 2.8 | 0.1 |
| 13 1 −1 | 1.8194 | 50.10 | 4 | 121.5 | 9.3 | 15.3 | 2.8 |
| 13 1 1 | 1.8023 | 50.61 | 4 | 40.8 | 1.0 | 8.2 | 0.8 |
| 3 1 −4 | 1.7892 | 51.00 | 4 | 55.5 | 1.9 | 2.4 | 0.1 |
| 2 2 −2 | 1.7776 | 51.36 | 4 | 46.4 | 1.3 | 5.8 | 0.4 |
| 3 1 4 | 1.7742 | 51.47 | 4 | 47.1 | 1.3 | 0.7 | 0.0 |
| 2 2 2 | 1.7726 | 51.51 | 4 | 31.2 | 0.6 | 15.7 | 2.9 |
| 8 0 −4 | 1.7711 | 51.56 | 2 | 182.0 | 9.8 | 20.6 | 2.5 |
| 4 2 −2 | 1.7363 | 52.67 | 4 | 189.1 | 20.1 | 14.3 | 2.3 |
| 5 1 −4 | 1.7353 | 52.71 | 4 | 72.9 | 3.0 | 3.4 | 0.1 |
| 8 0 4 | 1.7329 | 52.78 | 2 | 233.2 | 15.2 | 72.5 | 29.2 |
| 4 2 2 | 1.7271 | 52.98 | 4 | 169.5 | 16.0 | 7.9 | 0.7 |
| 8 2 0 | 1.7201 | 53.21 | 4 | 198.4 | 21.7 | 42.3 | 19.7 |
| 5 1 4 | 1.7126 | 53.46 | 4 | 85.0 | 3.9 | 10.3 | 1.2 |
| 16 0 0 | 1.7054 | 53.70 | 2 | 112.9 | 3.4 | 6.6 | 0.2 |
| 13 1 −2 | 1.7045 | 53.73 | 4 | 30.0 | 0.5 | 12.5 | 1.7 |
| 11 1 −3 | 1.6827 | 54.49 | 4 | 101.9 | 5.4 | 18.7 | 3.7 |
| 13 1 2 | 1.6766 | 54.70 | 4 | 27.7 | 0.4 | 13.3 | 1.9 |
| 16 0 1 | 1.6612 | 55.25 | 2 | 42.4 | 0.5 | 15.9 | 1.3 |
| 7 1 −4 | 1.6608 | 55.27 | 4 | 60.5 | 1.8 | 9.7 | 1.0 |
| 15 1 0 | 1.6548 | 55.48 | 4 | 65.8 | 2.2 | 3.6 | 0.1 |
| 10 0 −4 | 1.6544 | 55.50 | 2 | 71.1 | 1.3 | 50.9 | 13.3 |
| 11 1 3 | 1.6489 | 55.70 | 4 | 91.4 | 4.1 | 27.2 | 7.5 |
| 7 1 4 | 1.6331 | 56.29 | 4 | 49.1 | 1.2 | 4.3 | 0.2 |
| 15 1 −1 | 1.6290 | 56.44 | 4 | 74.7 | 2.7 | 0.9 | 0.0 |
| 10 0 4 | 1.6156 | 56.95 | 2 | 39.9 | 0.4 | 32.6 | 5.2 |
| 15 1 1 | 1.6148 | 56.98 | 4 | 80.5 | 3.1 | 15.4 | 2.3 |
| 10 2 0 | 1.6089 | 57.21 | 4 | 57.0 | 1.5 | 43.8 | 18.7 |
| 16 0 2 | 1.5600 | 59.18 | 2 | 19.3 | 0.1 | 17.7 | 1.5 |
| 12 0 −4 | 1.5381 | 60.11 | 2 | 22.3 | 0.1 | 32.8 | 4.9 |
| 13 1 3 | 1.5187 | 60.96 | 4 | 127.6 | 6.6 | 39.1 | 13.6 |
| 18 0 0 | 1.5159 | 61.08 | 2 | 62.4 | 0.8 | 33.5 | 5.0 |
| 1 1 −5 | 1.5108 | 61.31 | 4 | 42.9 | 0.7 | 14.7 | 1.9 |
| 1 1 5 | 1.5069 | 61.48 | 4 | 122.8 | 6.0 | 37.2 | 12.1 |
| 10 2 −2 | 1.5044 | 61.60 | 4 | 126.4 | 6.3 | 41.9 | 15.3 |
| 12 0 4 | 1.5008 | 61.76 | 2 | 25.0 | 0.1 | 26.9 | 3.1 |
| 12 2 0 | 1.4984 | 61.87 | 4 | 25.7 | 0.3 | 32.1 | 8.9 |
| 3 1 −5 | 1.4963 | 61.97 | 4 | 77.9 | 2.4 | 23.2 | 4.7 |
| 10 2 2 | 1.4895 | 62.28 | 4 | 110.4 | 4.7 | 27.3 | 6.4 |
| 3 1 5 | 1.4852 | 62.48 | 4 | 130.2 | 6.5 | 29.1 | 7.3 |
| 17 1 −1 | 1.4706 | 63.17 | 4 | 57.2 | 1.2 | 10.3 | 0.9 |
| 5 1 −5 | 1.4650 | 63.44 | 4 | 137.3 | 7.0 | 44.5 | 16.5 |
| 17 1 1 | 1.4588 | 63.75 | 4 | 113.8 | 4.7 | 27.8 | 6.4 |
| 18 0 −2 | 1.4328 | 65.05 | 2 | 134.9 | 3.2 | 22.6 | 2.1 |
| 15 1 −3 | 1.4283 | 65.27 | 4 | 90.6 | 2.9 | 31.3 | 7.9 |
| 14 0 −4 | 1.4275 | 65.32 | 2 | 113.6 | 2.2 | 6.2 | 0.2 |
| 0 2 4 | 1.4257 | 65.41 | 4 | 221.8 | 17.1 | 79.3 | 50.4 |
| 2 2 −4 | 1.4206 | 65.67 | 4 | 0.5 | 0.0 | 17.9 | 2.6 |
| 7 1 −5 | 1.4200 | 65.70 | 4 | 100.6 | 3.5 | 25.9 | 5.3 |
| 12 2 −2 | 1.4141 | 66.01 | 4 | 148.4 | 7.5 | 40.8 | 13.2 |
| 18 0 2 | 1.4098 | 66.24 | 2 | 148.1 | 3.7 | 44.1 | 7.6 |
| 17 1 −2 | 1.4092 | 66.27 | 4 | 55.6 | 1.0 | 20.3 | 3.2 |
| 15 1 3 | 1.4001 | 66.76 | 4 | 89.1 | 2.6 | 19.1 | 2.9 |
| 12 2 2 | 1.3993 | 66.80 | 4 | 146.3 | 7.1 | 35.1 | 9.6 |
| 14 2 0 | 1.3931 | 67.14 | 4 | 97.6 | 3.1 | 6.0 | 0.3 |
| 14 0 4 | 1.3927 | 67.16 | 2 | 98.0 | 1.6 | 5.9 | 0.1 |
| 13 1 −4 | 1.3889 | 67.37 | 4 | 56.6 | 1.0 | 6.8 | 0.4 |
| 17 1 2 | 1.3885 | 67.39 | 4 | 65.6 | 1.4 | 29.2 | 6.5 |
| 6 2 −4 | 1.3672 | 68.58 | 4 | 57.0 | 1.0 | 15.1 | 1.7 |
| 20 0 0 | 1.3644 | 68.75 | 2 | 4.1 | 0.0 | 22.2 | 1.8 |
| 13 1 4 | 1.3590 | 69.06 | 4 | 57.2 | 1.0 | 0.8 | 0.0 |
| 6 2 4 | 1.3538 | 69.36 | 4 | 72.7 | 1.6 | 18.1 | 2.4 |

### Limits

As a test, six supercells were drawn from the harmonic phonons' own distribution of displacements, with zero-point motion. This is the rms force that the harmonic constants miss in them, as a share of the whole, at the first of 100, 300 and 600 K where it passes 40%. The test's supercell is smaller than the phonons', and has harmonic constants of its own. A large share need not shift an element's mean frequency much.

| T (K) | All atoms of S3 | F | Rb | Xe |
| --- | --- | --- | --- | --- |
| 300 | 33% | 35% | 45% | 25% |
| 600 | 50% | 55% | 61% | 36% |

Texture, absorption, anomalous scattering and diffuse scattering are left out. With the force constants interpolated between the supercell's own wave vectors, S3 has imaginary modes down to 0.11i THz, which are left out of any sum that meets them. At q = (1/6, −1/42, −1/14) in the conventional cell's reciprocal axes, interpolation gives 0.11i THz, and a supercell that holds that wave vector gives 0.17 THz. So that mode is an artefact of the interpolation. In S3 50% of the rms force at 600 K isn't harmonic, so its values at that temperature and above are rough. For Rb in S3 45% of the rms force isn't harmonic at 300 K, so that element's motion is rough from there. No separate long-range electric term is added to the phonons, so the splitting of longitudinal from transverse optical modes is missing at Γ and rough near it.

## Local structure and the atoms' vibrations of polymorph S3

The phonons here are calculated in the learned interatomic potential that was used for the structure search.

Total scattering and X-ray absorption fine structure see distances between atoms, blurred by vibration. Neighbours tend to move together, so the blur is less than their separate motions would give. For two atoms joined by the unit vector d, the mean square relative displacement is σ² = d·U₁·d + d·U₂·d − 2⟨(d·u₁)(d·u₂)⟩, where U is an atom's own mean square displacement and the last term is summed over all the phonons with their phases.

### Polymorph S3

The phonons are the learned potential's, from a supercell of 1540 atoms and a mesh of 18×8×6 wave vectors. Distances are those of its static structure, with no thermal expansion.

#### Near contacts

Each row is a set of contacts that symmetry makes equal, in the first shell of its two elements. Two elements are listed if their shortest distance is within 1.25 times the larger of their nearest-neighbour distances. A shell ends at the widest gap in their distances that begins within 1.35 times the shortest. σ² is in Å². The last column is the share of the two atoms' separate motion at 300 K that their moving together removes.

| Pair | Length (Å) | In the primitive cell | σ² at 20 K | σ² at 100 K | σ² at 200 K | σ² at 300 K | σ² at 450 K | σ² at 600 K | Correlation |
| --- | --- | --- | --- | --- | --- | --- | --- | --- | --- |
| Rb–F | 2.726 | 2 | 0.0066 | 0.0081 | 0.0128 | 0.0182 | 0.0266 | 0.0351 | 70% |
| Rb–F | 2.769 | 2 | 0.0055 | 0.0073 | 0.0116 | 0.0164 | 0.0240 | 0.0316 | 70% |
| Rb–F | 2.782 | 2 | 0.0077 | 0.0104 | 0.0172 | 0.0247 | 0.0364 | 0.0481 | 63% |
| Rb–F | 2.785 | 4 | 0.0066 | 0.0086 | 0.0138 | 0.0197 | 0.0289 | 0.0382 | 54% |
| Rb–F | 2.824 | 4 | 0.0069 | 0.0096 | 0.0158 | 0.0227 | 0.0334 | 0.0442 | 45% |
| Rb–F | 2.825 | 4 | 0.0071 | 0.0097 | 0.0159 | 0.0228 | 0.0334 | 0.0442 | 48% |
| Rb–F | 2.835 | 4 | 0.0073 | 0.0102 | 0.0169 | 0.0242 | 0.0356 | 0.0472 | 43% |
| Rb–F | 3.086 | 4 | 0.0091 | 0.0174 | 0.0315 | 0.0462 | 0.0686 | 0.0912 | 27% |
| Xe–F | 1.990 | 2 | 0.0019 | 0.0020 | 0.0021 | 0.0023 | 0.0029 | 0.0036 | 94% |
| Xe–F | 1.994 | 2 | 0.0020 | 0.0020 | 0.0021 | 0.0024 | 0.0029 | 0.0036 | 94% |
| Xe–F | 1.996 | 2 | 0.0020 | 0.0020 | 0.0021 | 0.0024 | 0.0030 | 0.0037 | 94% |
| Xe–F | 2.002 | 2 | 0.0020 | 0.0020 | 0.0021 | 0.0024 | 0.0031 | 0.0038 | 94% |

Where a shell is narrow, a measurement sees its thermal σ² and the static variance of its lengths added together. By kind, and split at any gap of over 0.2 Å, these are:

| Pair | Contacts in the primitive cell | Mean length (Å) | Static variance (Å²) | Thermal σ² at 20 K (Å²) | At 300 K | Range of lengths (Å) | Range of σ² at 300 K |
| --- | --- | --- | --- | --- | --- | --- | --- |
| Rb–F from 2.73 Å | 22 | 2.801 | 0.0011 | 0.0069 | 0.0217 | 2.726 to 2.835 | 0.0164 to 0.0247 |
| Rb–F from 3.09 Å | 4 | 3.086 | 0.0000 | 0.0091 | 0.0462 | 3.086 to 3.086 | 0.0462 to 0.0462 |
| Xe–F | 8 | 1.996 | 0.0000 | 0.0020 | 0.0024 | 1.990 to 2.002 | 0.0023 to 0.0024 |

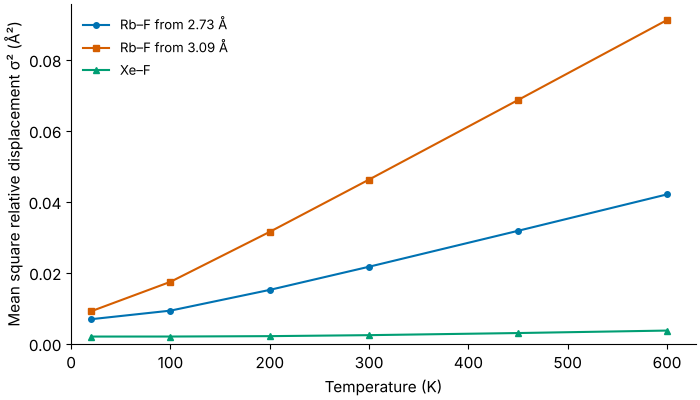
The mean σ² of each kind of near contact in S3. A stiff bond has a small value that rises slowly.

#### Pair distribution

Every pair within 13.5 Å adds a Gaussian of variance σ² at its distance. With ρᵢⱼ(r) the pairs of two elements per Å and per atom, each counted from both of its atoms, ρ the atoms per Å³ and w an element's weight, G(r) = Σ wᵢ·wⱼ·ρᵢⱼ(r)/(⟨w⟩²·r) − 4πr·ρ. Here ρ = 1/21.414. For X-rays w is taken as the atomic number, and for neutrons it is the natural element's scattering length in pymatgen's table. At 300 K, in 1/Å²:

| r (Å) | X-rays | neutrons |
| --- | --- | --- |
| 1.20 | −0.70 | −0.70 |
| 1.30 | −0.76 | −0.76 |
| 1.40 | −0.82 | −0.82 |
| 1.50 | −0.88 | −0.88 |
| 1.60 | −0.94 | −0.94 |
| 1.70 | −1.00 | −1.00 |
| 1.80 | −1.06 | −1.06 |
| 1.90 | −0.67 | −0.69 |
| 2.00 | 1.66 | 1.52 |
| 2.10 | −0.96 | −0.97 |
| 2.20 | −1.29 | −1.29 |
| 2.30 | −1.34 | −1.33 |
| 2.40 | −1.36 | −1.28 |
| 2.50 | −1.26 | −0.95 |
| 2.60 | −0.91 | −0.07 |
| 2.70 | −0.39 | 1.16 |
| 2.80 | −0.09 | 1.91 |
| 2.90 | −0.16 | 1.69 |
| 3.00 | −0.28 | 1.09 |
| 3.10 | −0.25 | 0.65 |
| 3.20 | −0.26 | 0.32 |
| 3.30 | −0.52 | −0.14 |
| 3.40 | −0.95 | −0.67 |
| 3.50 | −1.26 | −1.03 |
| 3.60 | −1.15 | −1.01 |
| 3.70 | −0.37 | −0.52 |
| 3.80 | 0.95 | 0.28 |
| 3.90 | 2.14 | 1.16 |
| 4.00 | 2.46 | 1.64 |
| 4.10 | 1.93 | 0.83 |
| 4.20 | 1.58 | 0.30 |
| 4.30 | 2.06 | 0.23 |
| 4.40 | 3.10 | 0.44 |
| 4.50 | 3.48 | 0.58 |
| 4.60 | 2.48 | 0.47 |
| 4.70 | 0.83 | 0.21 |
| 4.80 | −0.48 | −0.05 |
| 4.90 | −1.26 | −0.31 |
| 5.00 | −1.71 | −0.61 |
| 5.10 | −2.00 | −0.95 |
| 5.20 | −2.16 | −1.24 |
| 5.30 | −2.11 | −1.35 |
| 5.40 | −1.78 | −1.23 |
| 5.50 | −1.16 | −0.93 |
| 5.60 | −0.53 | −0.68 |
| 5.70 | −0.22 | −0.64 |
| 5.80 | −0.33 | −0.69 |
| 5.90 | −0.55 | −0.52 |
| 6.00 | −0.53 | 0.09 |
| 6.10 | −0.21 | 1.01 |
| 6.20 | 0.16 | 1.79 |
| 6.30 | 0.27 | 2.02 |
| 6.40 | 0.05 | 1.65 |
| 6.50 | −0.30 | 1.03 |
| 6.60 | −0.53 | 0.55 |
| 6.70 | −0.49 | 0.37 |
| 6.80 | −0.17 | 0.35 |
| 6.90 | 0.38 | 0.28 |
| 7.00 | 1.03 | 0.06 |
| 7.10 | 1.55 | −0.26 |
| 7.20 | 1.64 | −0.56 |
| 7.30 | 1.23 | −0.75 |
| 7.40 | 0.54 | −0.83 |
| 7.50 | −0.14 | −0.84 |
| 7.60 | −0.53 | −0.82 |
| 7.70 | −0.51 | −0.76 |
| 7.80 | −0.12 | −0.62 |
| 7.90 | 0.36 | −0.42 |
| 8.00 | 0.62 | −0.23 |

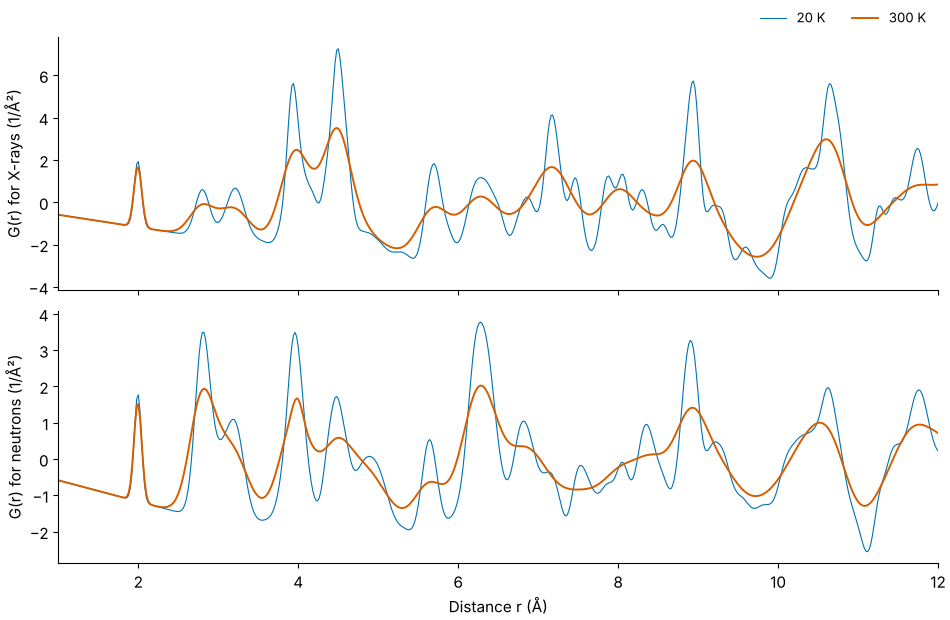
The reduced pair distribution function of S3 at 20 and 300 K, weighted for X-rays and for neutrons. The peaks' widths come from harmonic vibration alone, with no instrument's blur.

#### Kinetic energies and isotopes

An atom's kinetic energy K is half of its share of every mode's energy, and its mean force constant is its mass times its mean square angular frequency. K exceeds the classical 3kT/2 by an amount that, when hot, goes as the force constant over the mass, so among one element's sites the stiffest draws the heavy isotopes most. Modes too soft to count elsewhere are given their classical energy here. For a nominal isotope one unit heavier than the element's mean mass m, whether or not it has one, ln β = (K/kT − 3/2)/(m + 1), to first order in the mass. For the first site below at 300 K that is (40.891/25.852 − 1.5)/(19.00 + 1) = 4.09×10⁻³. Between two phases at equilibrium the difference of their 1000 ln β is the vibrational part of the fractionation, per thousand. In the heaviest elements the nucleus's size matters more.

| Element | Atoms | Nearest neighbour (Å) | K at 20 K (meV) | K at 300 K | K at 600 K | Force constant (N/m) | 1000 ln β at 300 K | At 600 K |
| --- | --- | --- | --- | --- | --- | --- | --- | --- |
| F | 2 | 2.726 | 15.291 | 40.891 | 78.623 | 32 | 4.09 | 1.03 |
| F | 2 | 2.782 | 15.558 | 40.989 | 78.674 | 34 | 4.28 | 1.08 |
| F | 2 | 1.996 | 24.179 | 45.547 | 81.138 | 110 | 13.09 | 3.46 |
| F | 2 | 1.994 | 24.242 | 45.604 | 81.171 | 111 | 13.20 | 3.50 |
| F | 2 | 2.002 | 24.451 | 45.515 | 81.112 | 109 | 13.03 | 3.44 |
| F | 2 | 1.990 | 25.166 | 45.956 | 81.360 | 117 | 13.88 | 3.68 |
| Rb | 2 | 2.782 | 7.815 | 39.364 | 77.850 | 40 | 0.26 | 0.07 |
| Rb | 2 | 2.726 | 8.346 | 39.479 | 77.908 | 48 | 0.31 | 0.08 |
| Xe | 2 | 1.990 | 10.795 | 40.844 | 78.643 | 231 | 0.60 | 0.16 |
| Xe | 2 | 1.994 | 10.735 | 40.825 | 78.632 | 228 | 0.60 | 0.16 |

### Limits

As a test, six supercells were drawn from the harmonic phonons' own distribution of displacements, with zero-point motion. This is the rms force that the harmonic constants miss in them, as a share of the whole, at the first of 100, 300 and 600 K where it passes 40%. The test's supercell is smaller than the phonons', and has harmonic constants of its own. A large share need not shift an element's mean frequency much.

| T (K) | All atoms of S3 | F | Rb | Xe |
| --- | --- | --- | --- | --- |
| 300 | 33% | 35% | 45% | 25% |
| 600 | 50% | 55% | 61% | 36% |

The motion is harmonic, so the peaks are symmetric. These values have no error bar of their own. With the force constants interpolated between the supercell's own wave vectors, S3 has imaginary modes down to 0.11i THz, which are left out of any sum that meets them. At q = (1/6, −1/42, −1/14) in the conventional cell's reciprocal axes, interpolation gives 0.11i THz, and a supercell that holds that wave vector gives 0.17 THz. So that mode is an artefact of the interpolation. In S3 50% of the rms force at 600 K isn't harmonic, so its values at that temperature and above are rough. For Rb in S3 45% of the rms force isn't harmonic at 300 K, so that element's motion is rough from there. No separate long-range electric term is added to the phonons, so the splitting of longitudinal from transverse optical modes is missing at Γ and rough near it.

## Optical properties of RbXeF3 in polymorph S3

It is one ordered structure, in space group C2/m.

#### Set-up

The cell has 20 atoms, and these vectors in Å, which fix the axes x, y and z and all fractional coordinates: a₁ = (0.0000, 3.9381, 0.0000); a₂ = (-0.1422, 0.0000, 8.1046); a₃ = (13.3074, -1.9690, 0.0867). The ground state is that of r²SCAN+rVV10 in VASP, at 600 eV on a 6×3×2 mesh, with 152 valence electrons.

```
       N       E                     dE             d eps       ncg     rms          rms(c)
DAV:   1    -0.225553194229E+03   -0.22555E+03   -0.11491E+01  5895   0.434E+01    0.287E+01
DAV:   2    -0.238380203785E+03   -0.12827E+02   -0.14329E+02  5454   0.823E+01    0.258E+01
DAV:   3    -0.226272412117E+03    0.12108E+02   -0.21747E+01  5274   0.415E+01    0.137E+01
DAV:   4    -0.221431766995E+03    0.48406E+01   -0.22674E+01  5304   0.360E+01    0.367E+00
DAV:   5    -0.221517057078E+03   -0.85290E-01   -0.17192E+00  5166   0.908E+00    0.332E+00
DAV:   6    -0.221512859823E+03    0.41973E-02   -0.18250E-01  5544   0.267E+00    0.391E+00
DAV:   7    -0.221439634254E+03    0.73226E-01   -0.25688E-02  6210   0.118E+00    0.419E+00
DAV:   8    -0.221373897980E+03    0.65736E-01   -0.25542E-02  6003   0.130E+00    0.307E+00
DAV:   9    -0.221050462050E+03    0.32344E+00   -0.31476E-01  5661   0.613E+00    0.667E+00
DAV:  10    -0.221026433464E+03    0.24029E-01   -0.18362E-01  5022   0.179E+00    0.421E+00
DAV:  11    -0.221029945272E+03   -0.35118E-02   -0.13620E-02  5031   0.771E-01    0.261E+00
DAV:  12    -0.221024457504E+03    0.54878E-02   -0.98901E-03  5643   0.777E-01    0.142E+00
DAV:  13    -0.221007155531E+03    0.17302E-01   -0.87768E-03  5400   0.677E-01    0.171E+00
DAV:  14    -0.220991378457E+03    0.15777E-01   -0.18268E-02  5310   0.883E-01    0.280E+00
DAV:  15    -0.220988544912E+03    0.28335E-02   -0.77011E-03  5400   0.508E-01    0.300E+00
DAV:  16    -0.220987685437E+03    0.85948E-03   -0.17211E-03  5679   0.284E-01    0.196E+00
DAV:  17    -0.220987130254E+03    0.55518E-03   -0.11025E-03  6012   0.220E-01    0.196E-01
DAV:  18    -0.220986810937E+03    0.31932E-03   -0.84586E-04  5589   0.232E-01    0.247E-01
DAV:  19    -0.220986841604E+03   -0.30667E-04   -0.35524E-04  5202   0.105E-01    0.238E-01
DAV:  20    -0.220986838286E+03    0.33184E-05   -0.81856E-05  4869   0.703E-02    0.694E-01
DAV:  21    -0.220986821742E+03    0.16544E-04   -0.56632E-05  4779   0.652E-02    0.300E-01
DAV:  22    -0.220986819949E+03    0.17924E-05   -0.20211E-05  3978   0.322E-02
   1 F= -.22098682E+03 E0= -.22098682E+03  d E =-.202100E-30
```

Its density was then held while many empty bands were found on other meshes. ε₂ is the sum of the squared dipoles of all the vertical transitions at each energy, integrated by tetrahedra, and ε₁ follows from it by the Kramers–Kronig relation. This treats electrons and holes as independent, so it has no excitons, no local fields and no transitions that need a phonon. These are the optical run's main settings.

```
ENCUT = 600
NBANDS = 206
ISMEAR = -5
SIGMA = 0.03
METAGGA = R2SCAN
LUSE_VDW = True
BPARAM = 11.95
CPARAM = 0.0093
ICHARG = 11
LOPTICS = True
OMEGAMAX = 120
NEDOS = 12001
CSHIFT = 1e-06
```

#### Convergence

On the 5×3×1 mesh VASP's real part begins with the static tensor:

```
  frequency dependent      REAL DIELECTRIC FUNCTION (independent particle, no local field effects) density-density
     E(ev)        X           Y           Z          XY          YZ          ZX
    0.000000    2.664672    2.211914    3.433541   -0.000000   -0.000000    0.683376
```

On the 7×4×2 mesh VASP's real part begins with the static tensor:

```
  frequency dependent      REAL DIELECTRIC FUNCTION (independent particle, no local field effects) density-density
     E(ev)        X           Y           Z          XY          YZ          ZX
    0.000000    2.660860    2.213307    3.410683   -0.000000   -0.000000    0.668770
```

| Mesh | Distinct points | Bands | Complete to (eV) | Least direct gap (eV) | ε₁(0) along x | Along y | Along z | Mean |
| --- | --- | --- | --- | --- | --- | --- | --- | --- |
| 5×3×1 | 8 | 210 | 25.61 | 1.738 | 2.665 | 2.212 | 3.433 | 2.770 |
| 7×4×2 | 30 | 220 | 26.7 | 1.725 | 2.661 | 2.213 | 3.411 | 2.762 |

A run is complete up to its top band's lowest level, measured from the valence top. VASP rounds the number of bands up to suit its processors, so two meshes can have unlike numbers. The finer mesh is the one used from here on. As a check, the static limit was also summed directly from the dipoles at the mesh's points, as ε = 1 + (8π e²/V) Σ w r²/ΔE, where r² is the squared dipole as a mean over x, y and z, with e² = 14.400 eV Å, V = 424.78 Å³ and w each point's weight with its spins. That gives 2.764, against 2.762 from VASP. Up to 23 eV, where both runs are complete, this sum is 2.682 on the coarser mesh and 2.686 on the finer. The table shows how this sum and the oscillator strengths build up with the transitions' energy.

| Up to (eV) | ε₁(0) so far | Electrons' worth of strength |
| --- | --- | --- |
| 2 | 1.004 | 0.00 |
| 3 | 1.085 | 0.16 |
| 4 | 1.095 | 0.20 |
| 5 | 1.128 | 0.42 |
| 6 | 1.429 | 3.45 |
| 7 | 1.689 | 6.68 |
| 8 | 1.723 | 7.28 |
| 9 | 1.767 | 8.26 |
| 10 | 1.837 | 10.21 |
| 12 | 1.978 | 15.58 |
| 14 | 2.208 | 27.53 |
| 16 | 2.359 | 37.96 |
| 18 | 2.473 | 47.93 |
| 20 | 2.579 | 59.81 |
| 22 | 2.661 | 70.84 |
| 24 | 2.707 | 78.30 |
| 26 | 2.733 | 83.29 |
| 28 | 2.747 | 86.45 |
| 30 | 2.756 | 88.72 |
| all | 2.764 | 91.41 |

A complete set of bands would give about the cell's 152 electrons, so 61 are missing, all in transitions above 26.7 eV. One electron's strength at the energy ΔE adds (4π e² ħ²/mV)/ΔE² = 3.25 eV²/ΔE² to the static permittivity. So the permittivity here is too low, by at most 61 × 3.25/26.7² = 0.28, and by less as far as those transitions lie higher.

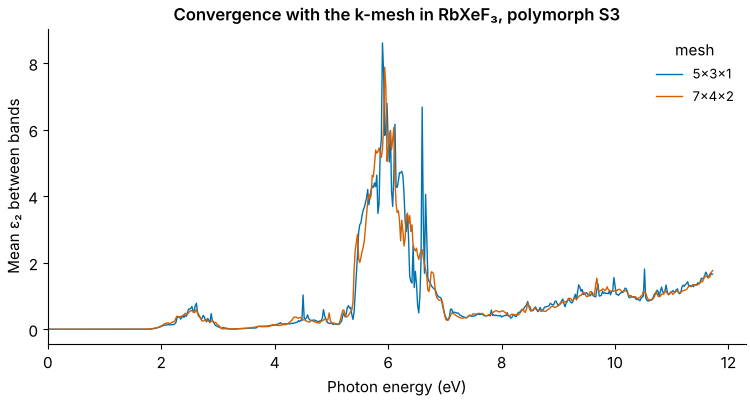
The mean ε₂ of transitions between bands on each k-mesh, as calculated, with no shift and no further smoothing.

#### The gap

The band edges were sought on the finer mesh and in a further run at the held density, at Γ and at the band edges' own points. These are VASP's levels in eV round the gap, where the edges and the least direct gap lie.

```
 k-point     2 :       0.5000    0.0000   -0.5000
  band No.  band energies     occupation
     75      -0.7399      2.00000
     76      -0.7395      2.00000
     77       1.5261      0.00000
     78       1.5391      0.00000
 k-point     1 :       0.0000    0.0000    0.5000
  band No.  band energies     occupation
     75      -0.7772      2.00000
     76      -0.7748      2.00000
     77       0.9504      0.00000
     78       1.2649      0.00000
```

So r²SCAN+rVV10 has the valence top at (0.5, 0, -0.5) and the conduction bottom at (0, 0, 0.5), and its gap is 0.9504 − (-0.7395) = 1.690 eV. The least direct gap is 1.725 eV, at (0, 0, 0.5).

A semilocal functional tends to make gaps too narrow, so the levels were calculated again in the hybrid HSE06. A gap needs fewer k-points than a spectrum does. It was run at 500 eV on a 4×2×2 mesh, with the band edges' own points added at no weight where the mesh lacks them. r²SCAN was run first with the same settings and no rVV10, to give the starting orbitals and a gap to compare with.

```
 k-point     3 :       0.5000    0.0000    0.0000
  band No.  band energies     occupation
     75      -0.7198      2.00000
     76      -0.7194      2.00000
     77       1.5331      0.00000
     78       1.5465      0.00000
 k-point     7 :       0.0000    0.0000    0.5000
  band No.  band energies     occupation
     75      -0.7568      2.00000
     76      -0.7548      2.00000
     77       0.9661      0.00000
     78       1.2750      0.00000
```

Its gap is 0.9661 − (-0.7194) = 1.685 eV, and its least direct gap among these few points 1.721 eV. The hybrid then took these settings and cycles.

```
ENCUT = 500
NBANDS = 84
GGA = PE
LHFCALC = True
HFSCREEN = 0.20787
PRECFOCK = Fast
```

```
       N       E                     dE             d eps       ncg     rms          rms(c)
DAV:   1    -0.792960636739E+02   -0.79296E+02   -0.29587E+00  1836   0.100E+01    0.856E+00
DAV:   2    -0.793410830567E+02   -0.45019E-01   -0.28964E-01  2634   0.269E+00    0.893E+00
DAV:   3    -0.793403074785E+02    0.77558E-03   -0.14250E-02  2472   0.648E-01    0.650E+00
DAV:   4    -0.793380790882E+02    0.22284E-02   -0.31224E-03  2022   0.311E-01    0.483E+00
DAV:   5    -0.793370827734E+02    0.99631E-03   -0.95802E-04  1272   0.183E-01    0.361E+00
DAV:   6    -0.793365522973E+02    0.53048E-03   -0.39524E-04  1020   0.172E-01    0.270E+00
DAV:   7    -0.793362611465E+02    0.29115E-03   -0.35251E-04  1020   0.144E-01    0.202E+00
DAV:   8    -0.793361051978E+02    0.15595E-03   -0.24055E-04  1020   0.143E-01
   1 F= -.79336105E+02 E0= -.79336105E+02  d E =-.185562E-20
```

These are its levels at every point that was run.

```
 k-point     1 :       0.0000    0.0000    0.0000
  band No.  band energies     occupation
     75      -1.7599      2.00000
     76      -1.7591      2.00000
     77       1.4150      0.00000
     78       1.7124      0.00000
 k-point     2 :       0.2500    0.0000    0.0000
  band No.  band energies     occupation
     75      -1.9054      2.00000
     76      -1.8652      2.00000
     77       1.7242      0.00000
     78       1.8237      0.00000
 k-point     3 :       0.5000    0.0000    0.0000
  band No.  band energies     occupation
     75      -1.7101      2.00000
     76      -1.7098      2.00000
     77       2.0032      0.00000
     78       2.0109      0.00000
 k-point     4 :       0.0000    0.5000    0.0000
  band No.  band energies     occupation
     75      -1.8876      2.00000
     76      -1.8561      2.00000
     77       1.6256      0.00000
     78       1.6910      0.00000
 k-point     5 :       0.2500    0.5000    0.0000
  band No.  band energies     occupation
     75      -1.7617      2.00000
     76      -1.7507      2.00000
     77       1.8594      0.00000
     78       1.9049      0.00000
 k-point     6 :       0.5000    0.5000    0.0000
  band No.  band energies     occupation
     75      -1.8960      2.00000
     76      -1.8956      2.00000
     77       2.1189      0.00000
     78       2.1287      0.00000
 k-point     7 :       0.0000    0.0000    0.5000
  band No.  band energies     occupation
     75      -1.7596      2.00000
     76      -1.7586      2.00000
     77       1.4055      0.00000
     78       1.7237      0.00000
 k-point     8 :       0.2500    0.0000    0.5000
  band No.  band energies     occupation
     75      -1.9051      2.00000
     76      -1.8633      2.00000
     77       1.7205      0.00000
     78       1.8273      0.00000
 k-point     9 :       0.0000    0.5000    0.5000
  band No.  band energies     occupation
     75      -1.8876      2.00000
     76      -1.8515      2.00000
     77       1.6083      0.00000
     78       1.6718      0.00000
 k-point    10 :       0.2500    0.5000    0.5000
  band No.  band energies     occupation
     75      -1.7622      2.00000
     76      -1.7508      2.00000
     77       1.8514      0.00000
     78       1.8966      0.00000
```

The valence top lies at (0.5, 0, 0) and the conduction bottom at (0, 0, 0.5), so the gap is 1.4055 − (-1.7098) = 3.115 eV. Among these points the least direct gap is 3.164 eV, at (0, 0, 0.5). At the same settings the hybrid thus changes the gap by +1.430 eV. Those settings, with no rVV10, a lower cutoff and fewer points, take the gap from r²SCAN+rVV10's 1.690 to 1.685 eV, which no error bar here covers. Against the gap of the spectrum's own bands, HSE06's lies 3.1153 − 1.6899 = 1.4254 eV higher. Moving all their empty levels up by that puts their least direct gap at 1.725 + 1.425 = 3.15 eV.

For an error bar both were run again on a 3×2×1 mesh. First r²SCAN, then HSE06:

```
 k-point     5 :       0.5000    0.0000   -0.5000
  band No.  band energies     occupation
     75      -0.7219      2.00000
     76      -0.7215      2.00000
     77       1.5358      0.00000
     78       1.5493      0.00000
 k-point     6 :       0.0000    0.0000   -0.5000
  band No.  band energies     occupation
     75      -0.7588      2.00000
     76      -0.7569      2.00000
     77       0.9687      0.00000
     78       1.2776      0.00000
```

```
 k-point     5 :       0.5000    0.0000   -0.5000
  band No.  band energies     occupation
     75      -1.7117      2.00000
     76      -1.7115      2.00000
     77       2.0055      0.00000
     78       2.0134      0.00000
 k-point     6 :       0.0000    0.0000   -0.5000
  band No.  band energies     occupation
     75      -1.7624      2.00000
     76      -1.7609      2.00000
     77       1.4075      0.00000
     78       1.7260      0.00000
```

Here the gaps are 0.9687 − (-0.7215) = 1.690 eV and 1.4075 − (-1.7115) = 3.119 eV, so the hybrid's change is +1.429 eV. HSE06's gaps on the two meshes differ by |3.1153 − 3.1190| = 0.0037 eV.

Heavy atoms' orbitals make up part of the band edges, so r²SCAN was also run with spinors and spin–orbit coupling, self-consistently on a 3×2×1 mesh with the band edges' own points added. These are the edges without the coupling, and then with it, where each level holds one electron.

```
 k-point     5 :       0.5000    0.0000   -0.5000
  band No.  band energies     occupation
     75      -1.1918      2.00000
     76      -1.1914      2.00000
     77       1.0645      0.00000
     78       1.0779      0.00000
 k-point     6 :       0.0000    0.0000   -0.5000
  band No.  band energies     occupation
     75      -1.2274      2.00000
     76      -1.2254      2.00000
     77       0.4973      0.00000
     78       0.8062      0.00000
```

```
 k-point     5 :       0.5000    0.0000   -0.5000
  band No.  band energies     occupation
    149      -1.1875      1.00000
    150      -1.1875      1.00000
    151      -1.1871      1.00000
    152      -1.1871      1.00000
    153       1.0983      0.00000
    154       1.0983      0.00000
    155       1.1135      0.00000
    156       1.1135      0.00000
 k-point     6 :       0.0000    0.0000   -0.5000
  band No.  band energies     occupation
    149      -1.2418      1.00000
    150      -1.2418      1.00000
    151      -1.1914      1.00000
    152      -1.1914      1.00000
    153       0.5504      0.00000
    154       0.5504      0.00000
    155       0.8539      0.00000
    156       0.8539      0.00000
```

The gap goes from 0.4973 − (-1.1914) = 1.689 eV to 0.5504 − (-1.1871) = 1.738 eV, a change of +0.049 eV. Added to HSE06's gap, that gives 3.16 eV. The spectrum below leaves the coupling out.

#### Which transitions are allowed

A transition's oscillator strength along an axis is f = ΔE |r|² / (ħ²/2m), with r the dipole between its two states, read from VASP's file WAVEDER. It is added up over degenerate levels, for one spin. ħ²/2m is 3.810 eV Å². Here and below, physical constants are CODATA's. V1 is the highest filled band and C1 the lowest empty one. Here a transition counts as allowed if f reaches 0.05 along some axis, as forbidden if it stays under 0.001, and as weak in between. These are the lowest at the points of the further run, among those from at most the 11 highest filled bands to at most the 7 lowest empty ones, with r²SCAN+rVV10's own energies.

At (0, 0, 0.5):

| ΔE (eV) | From | To | r² along x, y, z (Å²) | f along x | f along y | f along z | Kind |
| --- | --- | --- | --- | --- | --- | --- | --- |
| 1.725 | V1 (F p 95%) | C1 (Xe p 48% and F p 42%) | 0.0000, 0.0000, 0.0000 | 0.0000 | 0.0000 | 0.0000 | forbidden |
| 1.728 | V2 (F p 95%) | C1 (Xe p 48% and F p 42%) | 0.0000, 0.0000, 0.0000 | 0.0000 | 0.0000 | 0.0000 | forbidden |
| 1.771 | V3 (F p 96%) | C1 (Xe p 48% and F p 42%) | 0.0006, 0.0000, 0.0140 | 0.0003 | 0.0000 | 0.0065 | weak |
| 1.774 | V4 (F p 97%) | C1 (Xe p 48% and F p 42%) | 0.0000, 0.0002, 0.0000 | 0.0000 | 0.0001 | 0.0000 | forbidden |
| 1.834 | V5 (F p 94%) | C1 (Xe p 48% and F p 42%) | 0.0000, 0.0000, 0.0000 | 0.0000 | 0.0000 | 0.0000 | forbidden |
| 1.938 | V6 (F p 96%) | C1 (Xe p 48% and F p 42%) | 0.0337, 0.0000, 0.0257 | 0.0172 | 0.0000 | 0.0131 | weak |
| 1.999 | V7 (F p 94%) | C1 (Xe p 48% and F p 42%) | 0.0000, 0.0000, 0.0000 | 0.0000 | 0.0000 | 0.0000 | forbidden |
| 2.004 | V8 (F p 97%) | C1 (Xe p 48% and F p 42%) | 0.0679, 0.0000, 0.0041 | 0.0357 | 0.0000 | 0.0022 | weak |
| 2.040 | V1 (F p 95%) | C2 (Xe p 51% and F p 40%) | 0.0021, 0.0000, 0.0095 | 0.0011 | 0.0000 | 0.0051 | weak |
| 2.042 | V2 (F p 95%) | C2 (Xe p 51% and F p 40%) | 0.0000, 0.0011, 0.0000 | 0.0000 | 0.0006 | 0.0000 | forbidden |
| 2.084 | V9 (F p 97%) | C1 (Xe p 48% and F p 42%) | 0.0000, 0.0006, 0.0000 | 0.0000 | 0.0003 | 0.0000 | forbidden |
| 2.085 | V3 (F p 96%) | C2 (Xe p 51% and F p 40%) | 0.0000, 0.0000, 0.0000 | 0.0000 | 0.0000 | 0.0000 | forbidden |

At (0.5, 0, -0.5):

| ΔE (eV) | From | To | r² along x, y, z (Å²) | f along x | f along y | f along z | Kind |
| --- | --- | --- | --- | --- | --- | --- | --- |
| 2.266 | V1+2 (F p 92%) | C1 (Xe p 55% and F p 36%) | 0.0009, 0.0002, 0.0000 | 0.0006 | 0.0001 | 0.0000 | forbidden |
| 2.279 | V1+2 (F p 92%) | C2 (Xe p 54% and F p 38%) | 0.0086, 0.0002, 0.0071 | 0.0051 | 0.0001 | 0.0042 | weak |
| 2.320 | V3+4 (F p 93%) | C1 (Xe p 55% and F p 36%) | 0.0007, 0.0001, 0.0001 | 0.0004 | 0.0001 | 0.0001 | forbidden |
| 2.333 | V3+4 (F p 93%) | C2 (Xe p 54% and F p 38%) | 0.0049, 0.0011, 0.0024 | 0.0030 | 0.0007 | 0.0014 | weak |
| 2.450 | V5+6 (F p 96%) | C1 (Xe p 55% and F p 36%) | 0.0166, 0.0095, 0.0025 | 0.0107 | 0.0061 | 0.0016 | weak |
| 2.463 | V5+6 (F p 96%) | C2 (Xe p 54% and F p 38%) | 0.0222, 0.0001, 0.0241 | 0.0144 | 0.0001 | 0.0156 | weak |
| 2.502 | V1+2 (F p 92%) | C3 (Xe p 52% and F p 42%) | 0.0042, 0.0001, 0.0036 | 0.0028 | 0.0000 | 0.0024 | weak |
| 2.506 | V1+2 (F p 92%) | C4 (Xe p 51% and F p 41%) | 0.0006, 0.0004, 0.0000 | 0.0004 | 0.0003 | 0.0000 | forbidden |
| 2.556 | V3+4 (F p 93%) | C3 (Xe p 52% and F p 42%) | 0.0025, 0.0002, 0.0011 | 0.0017 | 0.0001 | 0.0008 | weak |
| 2.556 | V7 (F p 95%) | C1 (Xe p 55% and F p 36%) | 0.0000, 0.0000, 0.0000 | 0.0000 | 0.0000 | 0.0000 | forbidden |
| 2.560 | V3+4 (F p 93%) | C4 (Xe p 51% and F p 41%) | 0.0008, 0.0002, 0.0001 | 0.0006 | 0.0001 | 0.0000 | forbidden |
| 2.565 | V8 (F p 96%) | C1 (Xe p 55% and F p 36%) | 0.0003, 0.0002, 0.0003 | 0.0002 | 0.0001 | 0.0002 | forbidden |

At Γ:

| ΔE (eV) | From | To | r² along x, y, z (Å²) | f along x | f along y | f along z | Kind |
| --- | --- | --- | --- | --- | --- | --- | --- |
| 1.738 | V1 (F p 95%) | C1 (Xe p 48% and F p 42%) | 0.0040, 0.0000, 0.0128 | 0.0018 | 0.0000 | 0.0058 | weak |
| 1.741 | V2 (F p 95%) | C1 (Xe p 48% and F p 42%) | 0.0000, 0.0002, 0.0000 | 0.0000 | 0.0001 | 0.0000 | forbidden |
| 1.784 | V3 (F p 96%) | C1 (Xe p 48% and F p 42%) | 0.0000, 0.0000, 0.0000 | 0.0000 | 0.0000 | 0.0000 | forbidden |
| 1.787 | V4 (F p 97%) | C1 (Xe p 48% and F p 42%) | 0.0000, 0.0000, 0.0000 | 0.0000 | 0.0000 | 0.0000 | forbidden |
| 1.849 | V5 (F p 94%) | C1 (Xe p 48% and F p 42%) | 0.0089, 0.0000, 0.0327 | 0.0043 | 0.0000 | 0.0159 | weak |
| 1.945 | V6 (F p 96%) | C1 (Xe p 48% and F p 42%) | 0.0000, 0.0000, 0.0000 | 0.0000 | 0.0000 | 0.0000 | forbidden |
| 2.010 | V7 (F p 96%) | C1 (Xe p 48% and F p 42%) | 0.0000, 0.0000, 0.0000 | 0.0000 | 0.0000 | 0.0000 | forbidden |
| 2.026 | V1 (F p 95%) | C2 (Xe p 51% and F p 40%) | 0.0000, 0.0000, 0.0000 | 0.0000 | 0.0000 | 0.0000 | forbidden |
| 2.027 | V8 (F p 95%) | C1 (Xe p 48% and F p 42%) | 0.0066, 0.0000, 0.0248 | 0.0035 | 0.0000 | 0.0132 | weak |
| 2.029 | V2 (F p 95%) | C2 (Xe p 51% and F p 40%) | 0.0000, 0.0000, 0.0000 | 0.0000 | 0.0000 | 0.0000 | forbidden |
| 2.072 | V3 (F p 96%) | C2 (Xe p 51% and F p 40%) | 0.0002, 0.0000, 0.0098 | 0.0001 | 0.0000 | 0.0053 | weak |
| 2.075 | V4 (F p 97%) | C2 (Xe p 51% and F p 40%) | 0.0000, 0.0010, 0.0000 | 0.0000 | 0.0006 | 0.0000 | forbidden |

The lowest transition, at (0, 0, 0.5), goes from F p 95% to Xe p 48% and F p 42%. It is forbidden. None of the transitions listed is allowed.

#### The spectrum

These are rows of VASP's imaginary part, every 0.1 eV and then every 0.5, on the 7×4×2 mesh, from just under the gap, before any shift.

```
  frequency dependent IMAGINARY DIELECTRIC FUNCTION (independent particle, no local field effects) density-density
     E(ev)      X         Y         Z        XY        YZ        ZX
    1.500000    0.000000    0.000000    0.000000    0.000000    0.000000    0.000000
    1.600000    0.000000    0.000000    0.000000    0.000000    0.000000    0.000000
    1.700000    0.000000    0.000000    0.000000    0.000000    0.000000    0.000000
    1.800000    0.006433    0.001117    0.017758   -0.000000   -0.000000    0.009622
    1.900000    0.038204    0.007449    0.071836   -0.000000   -0.000000    0.040598
    2.000000    0.163483    0.020390    0.102900   -0.000000   -0.000000    0.019965
    2.100000    0.372918    0.036047    0.159539   -0.000000   -0.000000    0.022677
    2.200000    0.376368    0.056625    0.233228   -0.000000   -0.000000    0.087614
    2.300000    0.717226    0.084877    0.306566   -0.000000   -0.000000    0.194855
    2.400000    0.855393    0.114074    0.338682   -0.000000   -0.000000    0.203649
    2.500000    0.909995    0.118551    0.525298   -0.000000   -0.000000    0.412352
    2.600000    1.101037    0.067467    0.347257   -0.000000   -0.000000    0.378050
    2.700000    0.677850    0.058567    0.205703   -0.000000   -0.000000    0.164225
    2.800000    0.704452    0.076048    0.284731   -0.000000   -0.000000    0.324271
    2.900000    0.752998    0.024005    0.111260   -0.000000   -0.000000    0.204980
    3.000000    0.318737    0.004765    0.064246   -0.000000   -0.000000    0.100123
    3.100000    0.027645    0.000818    0.007880   -0.000000   -0.000000    0.010184
    3.200000    0.011692    0.006926    0.011816   -0.000000   -0.000000    0.006830
    3.300000    0.001803    0.015189    0.018806    0.000000   -0.000000    0.004463
    3.400000    0.002383    0.025360    0.028509    0.000000   -0.000000    0.006492
    3.500000    0.003440    0.030203    0.055899    0.000000   -0.000000    0.009712
    3.600000    0.004421    0.038035    0.110556    0.000000   -0.000000    0.014476
    3.700000    0.009137    0.065227    0.174402    0.000000   -0.000000    0.022626
    3.800000    0.016966    0.048610    0.171001    0.000000   -0.000000    0.027186
    3.900000    0.032905    0.034733    0.192664    0.000000   -0.000000    0.045042
    4.000000    0.061158    0.027936    0.308004   -0.000000   -0.000000    0.088430
    4.100000    0.055662    0.025626    0.262487   -0.000000   -0.000000    0.072092
    4.200000    0.063529    0.049161    0.315582   -0.000000   -0.000000    0.091912
    4.300000    0.107145    0.104528    0.589227   -0.000000   -0.000000    0.189437
    4.400000    0.162474    0.077779    0.771040   -0.000000   -0.000000    0.291537
    4.500000    0.134285    0.107691    0.605035   -0.000000   -0.000000    0.219921
    4.600000    0.106683    0.049110    0.503793   -0.000000   -0.000000    0.185970
    4.700000    0.113770    0.028217    0.538211   -0.000000   -0.000000    0.219598
    4.800000    0.105823    0.018144    0.448139   -0.000000   -0.000000    0.192214
    4.900000    0.169781    0.016809    0.657820   -0.000000   -0.000000    0.298212
    5.000000    0.136949    0.005801    0.414396   -0.000000   -0.000000    0.218959
    5.100000    0.122636    0.004663    0.350443   -0.000000   -0.000000    0.192003
    5.200000    0.231258    0.467354    0.945521    0.000000    0.000000   -0.116261
    5.300000    0.209893    0.328014    0.683788    0.000000   -0.000000    0.053117
    5.400000    1.272999    0.353548    3.912249   -0.000000   -0.000000    1.889456
    5.500000    1.360931    0.282549    4.375369   -0.000000   -0.000000    2.036242
    5.600000    1.759970    0.420820    7.001866   -0.000000   -0.000000    3.005933
    5.700000    2.234841    0.369563    9.492518   -0.000000   -0.000000    4.136799
    5.800000    3.380239    0.681471   11.592075   -0.000000   -0.000000    5.493757
    5.900000    3.951315    0.420653   12.213933   -0.000000   -0.000000    6.537112
    6.000000    5.031112    0.254149   12.677092   -0.000000   -0.000000    7.730487
    6.100000    4.489283    0.152238   13.482850   -0.000000   -0.000000    7.586480
    6.200000    2.325991    0.088803    7.563200   -0.000000   -0.000000    4.095205
    6.300000    1.805090    0.057271    6.417905   -0.000000   -0.000000    3.333720
    6.400000    1.900299    0.050285    6.015143   -0.000000   -0.000000    3.326723
    6.500000    1.627477    0.045538    5.777125   -0.000000   -0.000000    3.017343
    6.600000    1.647309    0.047315    5.564882   -0.000000   -0.000000    2.991691
    6.700000    0.783600    0.084195    2.577696   -0.000000   -0.000000    1.388541
    6.800000    1.129648    0.147811    3.729281   -0.000000   -0.000000    1.982779
    6.900000    0.561552    0.201772    1.822823   -0.000000   -0.000000    0.881814
    7.000000    0.270841    0.242612    0.635074   -0.000000   -0.000000    0.212185
    7.100000    0.395359    0.358986    0.550397   -0.000000   -0.000000    0.210357
    7.200000    0.453510    0.286916    0.488843   -0.000000   -0.000000    0.176666
    7.300000    0.403904    0.276439    0.314904   -0.000000   -0.000000    0.060426
    7.400000    0.442157    0.319309    0.319314   -0.000000   -0.000000    0.074822
    7.500000    0.627307    0.349404    0.438235   -0.000000   -0.000000    0.220583
    7.600000    0.677936    0.347743    0.417325   -0.000000   -0.000000    0.216206
    7.700000    0.562104    0.349576    0.330434   -0.000000   -0.000000    0.108634
    7.800000    0.651351    0.339215    0.360052   -0.000000   -0.000000    0.088318
    7.900000    0.718582    0.469902    0.476674   -0.000000   -0.000000    0.056719
    8.000000    0.864927    0.446050    0.348443   -0.000000   -0.000000    0.057869
    8.100000    0.637246    0.394661    0.292974   -0.000000   -0.000000    0.007318
    8.200000    0.633125    0.391637    0.293758   -0.000000   -0.000000    0.005966
    8.300000    0.534057    0.439837    0.317948   -0.000000    0.000000   -0.021563
    8.400000    0.690863    0.543958    0.327066   -0.000000    0.000000   -0.052358
    8.500000    0.652927    0.707326    0.377948    0.000000    0.000000   -0.081050
    8.600000    0.711875    0.752651    0.380496    0.000000   -0.000000    0.027780
    8.700000    0.494295    0.757778    0.367351    0.000000    0.000000   -0.035362
    8.800000    0.451329    0.866834    0.394211    0.000000   -0.000000    0.027418
    8.900000    0.641654    1.007584    0.431580    0.000000   -0.000000    0.046445
    9.000000    0.640341    1.101903    0.387224    0.000000    0.000000    0.003084
    9.100000    0.761172    1.241225    0.513760    0.000000   -0.000000    0.026400
    9.200000    0.847888    1.247972    0.645871    0.000000    0.000000   -0.079447
    9.300000    0.845469    1.262145    0.723448    0.000000    0.000000   -0.151887
    9.400000    0.967198    1.466679    0.613973    0.000000    0.000000   -0.167477
    9.500000    0.845406    1.469433    0.601184    0.000000    0.000000   -0.168411
    9.600000    0.958033    1.576885    0.533972    0.000000    0.000000   -0.130079
    9.700000    1.391140    1.585751    0.499383    0.000000    0.000000   -0.262669
    9.800000    1.415454    1.628041    0.509043    0.000000    0.000000   -0.352160
    9.900000    1.372804    1.670948    0.490837    0.000000    0.000000   -0.348342
   10.000000    1.405839    1.461991    0.610115    0.000000    0.000000   -0.443635
   10.100000    1.527228    1.382625    0.615098   -0.000000    0.000000   -0.487550
   10.200000    1.525297    1.279010    0.629706   -0.000000    0.000000   -0.520230
   10.300000    1.057156    1.183081    0.628818    0.000000    0.000000   -0.268332
   10.400000    0.917562    1.226797    0.506810    0.000000    0.000000   -0.078024
   10.500000    1.736946    1.261339    0.602412   -0.000000    0.000000   -0.153053
   10.600000    0.875120    1.178623    0.562831    0.000000    0.000000   -0.185490
   10.700000    1.001659    1.213872    0.779066    0.000000    0.000000   -0.170256
   10.800000    0.992398    1.236707    0.760286    0.000000    0.000000   -0.155199
   10.900000    1.119480    1.403451    0.790556    0.000000    0.000000   -0.214086
   11.000000    1.335111    1.380001    0.633449    0.000000    0.000000   -0.210881
   11.100000    1.202262    1.552509    0.714254    0.000000    0.000000   -0.177193
   11.200000    1.180632    1.576987    0.704445    0.000000    0.000000   -0.163230
   11.300000    1.257338    1.760178    0.836639    0.000000    0.000000   -0.179488
   11.400000    1.177202    1.750072    1.027999    0.000000    0.000000   -0.246203
   11.500000    1.296099    1.714989    1.131864    0.000000    0.000000   -0.203990
   11.600000    1.403208    1.865251    1.446253    0.000000    0.000000   -0.299910
   11.700000    1.717385    1.926968    1.535459    0.000000    0.000000   -0.394881
   12.000000    1.571080    1.974007    1.628053    0.000000    0.000000   -0.201461
   12.500000    1.732966    2.571030    2.811820    0.000000   -0.000000    0.242675
   13.000000    2.256178    2.776956    3.028077    0.000000    0.000000   -0.253378
   13.500000    2.815751    2.336670    2.354513   -0.000000    0.000000   -0.408655
   14.000000    1.974984    1.804479    2.423638   -0.000000   -0.000000    0.272828
   14.500000    1.609217    1.252309    2.255267   -0.000000   -0.000000    0.453408
   15.000000    1.589840    1.372066    1.904197   -0.000000   -0.000000    0.270259
   15.500000    2.048194    1.678450    1.841939   -0.000000   -0.000000    0.225462
   16.000000    1.660014    1.573306    1.396035   -0.000000    0.000000   -0.229663
   16.500000    2.160807    1.849643    1.815199   -0.000000    0.000000   -0.038245
   17.000000    1.405719    1.753333    1.172131    0.000000    0.000000   -0.115709
   17.500000    1.297851    1.181152    1.071659   -0.000000    0.000000   -0.091914
   18.000000    1.496564    1.468226    1.458989   -0.000000    0.000000   -0.015100
   18.500000    1.594469    1.559623    1.307173   -0.000000    0.000000   -0.224942
   19.000000    1.933838    2.017250    1.418907    0.000000    0.000000   -0.159159
   19.500000    1.586822    1.715673    1.402508    0.000000    0.000000   -0.201711
   20.000000    1.500861    1.715345    1.210886    0.000000    0.000000   -0.202813
   20.500000    1.723500    1.523047    1.374545   -0.000000    0.000000   -0.202622
   21.000000    1.282324    1.339885    1.026157    0.000000    0.000000   -0.044130
   21.500000    1.289780    1.136703    1.352699   -0.000000    0.000000   -0.070595
   22.000000    0.945903    1.263281    1.172379    0.000000   -0.000000    0.018563
   22.500000    0.795947    0.890304    0.791330    0.000000    0.000000   -0.059723
   23.000000    0.812449    0.858605    0.886550    0.000000    0.000000   -0.054443
   23.500000    0.747047    0.715927    0.704505   -0.000000   -0.000000    0.014124
```

Every transition under 30 eV was moved up by the 1.425 eV that brings the gap to HSE06's, with its dipole kept, and ε₁ was found again. That takes the mean static permittivity from 2.76 to 2.51, with principal values from 2.09 to 3.33.

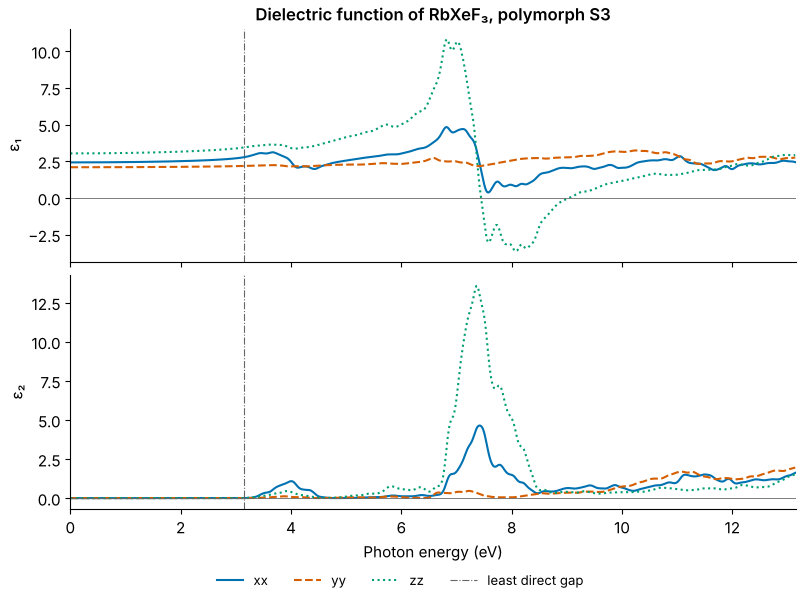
The real (top) and imaginary (bottom) diagonal parts of the dielectric tensor from independent transitions in r²SCAN+rVV10, moved up by 1.43 eV to HSE06's gap, smoothed by 0.05 eV.

The table gives the tensor that results, in the axes above, each value as a mean over 0.02 eV. The complex index is n + ik = √ε, the absorption coefficient is α = 4πk/λ, and the reflectance face on is |(√ε − 1)/(√ε + 1)|². In the table n, k and α are those of the mean of the tensor's diagonal, and R is the mean over its three principal polarisations.

| Energy (eV) | ε₁ xx | ε₁ yy | ε₁ zz | ε₁ xz | ε₂ xx | ε₂ yy | ε₂ zz | ε₂ xz | n | k | α (1/µm) | R (%) |
| --- | --- | --- | --- | --- | --- | --- | --- | --- | --- | --- | --- | --- |
| 0.0 | 2.42 | 2.09 | 3.03 | 0.53 | 0.00 | 0.00 | 0.00 | 0.00 | 1.585 | 0.000 | 0.00 | 5.1 |
| 0.5 | 2.42 | 2.09 | 3.04 | 0.53 | 0.00 | 0.00 | 0.00 | 0.00 | 1.587 | 0.000 | 0.00 | 5.1 |
| 1.0 | 2.44 | 2.09 | 3.06 | 0.54 | 0.00 | 0.00 | 0.00 | 0.00 | 1.591 | 0.000 | 0.00 | 5.2 |
| 1.5 | 2.46 | 2.10 | 3.10 | 0.55 | 0.00 | 0.00 | 0.00 | 0.00 | 1.598 | 0.000 | 0.00 | 5.3 |
| 2.0 | 2.50 | 2.12 | 3.15 | 0.58 | 0.00 | 0.00 | 0.00 | 0.00 | 1.609 | 0.000 | 0.00 | 5.4 |
| 2.2 | 2.52 | 2.12 | 3.18 | 0.59 | 0.00 | 0.00 | 0.00 | 0.00 | 1.615 | 0.000 | 0.00 | 5.5 |
| 2.3 | 2.54 | 2.13 | 3.20 | 0.60 | 0.00 | 0.00 | 0.00 | 0.00 | 1.619 | 0.000 | 0.00 | 5.5 |
| 2.4 | 2.55 | 2.13 | 3.22 | 0.61 | 0.00 | 0.00 | 0.00 | 0.00 | 1.623 | 0.000 | 0.00 | 5.6 |
| 2.5 | 2.57 | 2.13 | 3.24 | 0.62 | 0.00 | 0.00 | 0.00 | 0.00 | 1.627 | 0.000 | 0.00 | 5.6 |
| 2.6 | 2.59 | 2.14 | 3.26 | 0.63 | 0.00 | 0.00 | 0.00 | 0.00 | 1.631 | 0.000 | 0.00 | 5.7 |
| 2.7 | 2.61 | 2.14 | 3.28 | 0.64 | 0.00 | 0.00 | 0.00 | 0.00 | 1.636 | 0.000 | 0.00 | 5.8 |
| 2.8 | 2.63 | 2.15 | 3.31 | 0.65 | 0.00 | 0.00 | 0.00 | 0.00 | 1.642 | 0.000 | 0.00 | 5.8 |
| 2.9 | 2.66 | 2.16 | 3.34 | 0.66 | 0.00 | 0.00 | 0.00 | 0.00 | 1.648 | 0.000 | 0.00 | 5.9 |
| 3.0 | 2.70 | 2.16 | 3.37 | 0.68 | 0.00 | 0.00 | 0.00 | 0.00 | 1.656 | 0.000 | 0.00 | 6.0 |
| 3.1 | 2.74 | 2.17 | 3.41 | 0.70 | 0.00 | 0.00 | 0.00 | 0.00 | 1.666 | 0.000 | 0.00 | 6.1 |
| 3.2 | 2.81 | 2.18 | 3.47 | 0.73 | 0.00 | 0.00 | 0.01 | 0.00 | 1.680 | 0.001 | 0.04 | 6.3 |
| 3.3 | 2.90 | 2.20 | 3.53 | 0.75 | 0.03 | 0.01 | 0.06 | 0.03 | 1.696 | 0.009 | 0.31 | 6.6 |
| 3.4 | 3.04 | 2.21 | 3.56 | 0.74 | 0.13 | 0.02 | 0.10 | 0.02 | 1.714 | 0.024 | 0.84 | 6.8 |
| 3.5 | 3.05 | 2.22 | 3.59 | 0.81 | 0.34 | 0.03 | 0.15 | 0.01 | 1.719 | 0.050 | 1.79 | 6.9 |
| 3.6 | 3.03 | 2.23 | 3.65 | 0.88 | 0.35 | 0.05 | 0.18 | 0.06 | 1.725 | 0.056 | 2.03 | 7.0 |
| 3.7 | 3.13 | 2.23 | 3.63 | 0.90 | 0.75 | 0.08 | 0.31 | 0.20 | 1.735 | 0.110 | 4.12 | 7.2 |
| 3.8 | 2.95 | 2.22 | 3.62 | 0.89 | 0.81 | 0.10 | 0.31 | 0.17 | 1.716 | 0.119 | 4.57 | 7.0 |
| 3.9 | 2.79 | 2.16 | 3.60 | 0.93 | 0.88 | 0.13 | 0.46 | 0.34 | 1.694 | 0.144 | 5.67 | 6.8 |
| 4.0 | 2.50 | 2.15 | 3.38 | 0.66 | 1.08 | 0.07 | 0.37 | 0.40 | 1.643 | 0.154 | 6.23 | 6.2 |
| 4.1 | 1.99 | 2.16 | 3.33 | 0.50 | 0.81 | 0.06 | 0.26 | 0.24 | 1.584 | 0.119 | 4.94 | 5.4 |
| 4.2 | 2.17 | 2.16 | 3.46 | 0.69 | 0.56 | 0.07 | 0.20 | 0.16 | 1.613 | 0.085 | 3.61 | 5.6 |
| 4.3 | 2.22 | 2.15 | 3.44 | 0.64 | 0.52 | 0.03 | 0.13 | 0.17 | 1.615 | 0.070 | 3.05 | 5.6 |
| 4.4 | 1.93 | 2.17 | 3.51 | 0.59 | 0.42 | 0.01 | 0.08 | 0.13 | 1.594 | 0.053 | 2.36 | 5.3 |
| 4.5 | 2.07 | 2.20 | 3.62 | 0.65 | 0.04 | 0.00 | 0.01 | 0.01 | 1.621 | 0.005 | 0.22 | 5.5 |
| 4.6 | 2.20 | 2.22 | 3.72 | 0.71 | 0.05 | 0.01 | 0.02 | 0.02 | 1.648 | 0.007 | 0.34 | 5.9 |
| 4.7 | 2.33 | 2.24 | 3.82 | 0.78 | 0.00 | 0.01 | 0.02 | 0.00 | 1.673 | 0.003 | 0.16 | 6.2 |
| 4.8 | 2.42 | 2.25 | 3.92 | 0.83 | 0.00 | 0.02 | 0.03 | 0.01 | 1.692 | 0.005 | 0.24 | 6.4 |
| 4.9 | 2.49 | 2.26 | 4.04 | 0.88 | 0.00 | 0.03 | 0.05 | 0.01 | 1.711 | 0.008 | 0.40 | 6.7 |
| 5.0 | 2.54 | 2.27 | 4.14 | 0.92 | 0.00 | 0.04 | 0.10 | 0.01 | 1.728 | 0.013 | 0.67 | 6.9 |
| 5.1 | 2.60 | 2.28 | 4.22 | 0.97 | 0.01 | 0.06 | 0.16 | 0.02 | 1.743 | 0.021 | 1.11 | 7.1 |
| 5.2 | 2.66 | 2.26 | 4.28 | 1.03 | 0.01 | 0.05 | 0.16 | 0.02 | 1.752 | 0.022 | 1.14 | 7.2 |
| 5.3 | 2.72 | 2.27 | 4.41 | 1.09 | 0.02 | 0.04 | 0.18 | 0.03 | 1.771 | 0.023 | 1.22 | 7.4 |
| 5.4 | 2.76 | 2.29 | 4.50 | 1.14 | 0.06 | 0.03 | 0.32 | 0.09 | 1.785 | 0.038 | 2.06 | 7.6 |
| 5.5 | 2.80 | 2.32 | 4.59 | 1.19 | 0.05 | 0.03 | 0.26 | 0.07 | 1.799 | 0.032 | 1.76 | 7.8 |
| 5.6 | 2.85 | 2.36 | 4.77 | 1.27 | 0.07 | 0.04 | 0.30 | 0.09 | 1.825 | 0.037 | 2.13 | 8.1 |
| 5.7 | 2.94 | 2.37 | 5.04 | 1.39 | 0.09 | 0.10 | 0.51 | 0.16 | 1.859 | 0.063 | 3.62 | 8.5 |
| 5.8 | 2.96 | 2.32 | 4.88 | 1.37 | 0.15 | 0.13 | 0.81 | 0.28 | 1.844 | 0.099 | 5.82 | 8.4 |
| 5.9 | 2.93 | 2.33 | 4.78 | 1.31 | 0.16 | 0.10 | 0.65 | 0.25 | 1.832 | 0.083 | 4.98 | 8.2 |
| 6.0 | 3.02 | 2.31 | 4.97 | 1.42 | 0.11 | 0.06 | 0.54 | 0.19 | 1.854 | 0.064 | 3.90 | 8.4 |
| 6.1 | 3.10 | 2.35 | 5.16 | 1.52 | 0.12 | 0.03 | 0.59 | 0.23 | 1.882 | 0.065 | 4.03 | 8.8 |
| 6.2 | 3.22 | 2.39 | 5.50 | 1.67 | 0.10 | 0.02 | 0.44 | 0.18 | 1.925 | 0.049 | 3.05 | 9.3 |
| 6.3 | 3.34 | 2.43 | 5.83 | 1.84 | 0.16 | 0.02 | 0.72 | 0.30 | 1.968 | 0.076 | 4.86 | 9.8 |
| 6.4 | 3.34 | 2.49 | 5.75 | 1.76 | 0.23 | 0.01 | 0.76 | 0.39 | 1.967 | 0.085 | 5.52 | 9.9 |
| 6.5 | 3.55 | 2.60 | 6.56 | 2.05 | 0.13 | 0.00 | 0.37 | 0.20 | 2.059 | 0.041 | 2.72 | 10.8 |
| 6.6 | 3.86 | 2.83 | 7.67 | 2.34 | 0.18 | 0.31 | 0.70 | -0.01 | 2.190 | 0.091 | 6.08 | 12.5 |
| 6.7 | 4.16 | 2.51 | 8.42 | 3.25 | 0.17 | 0.33 | 0.62 | -0.01 | 2.245 | 0.084 | 5.70 | 12.5 |
| 6.8 | 5.09 | 2.50 | 11.55 | 4.88 | 0.50 | 0.34 | 1.44 | 0.53 | 2.530 | 0.150 | 10.32 | 14.7 |
| 6.9 | 4.18 | 2.48 | 8.90 | 3.33 | 1.59 | 0.27 | 5.09 | 2.48 | 2.331 | 0.497 | 34.77 | 14.3 |
| 7.0 | 4.58 | 2.49 | 11.00 | 4.36 | 1.59 | 0.43 | 5.81 | 2.51 | 2.509 | 0.520 | 36.90 | 15.4 |
| 7.1 | 4.62 | 2.38 | 9.45 | 4.14 | 2.20 | 0.34 | 9.33 | 4.05 | 2.474 | 0.800 | 57.56 | 16.2 |
| 7.2 | 4.51 | 2.51 | 7.76 | 3.39 | 3.49 | 0.53 | 11.81 | 5.74 | 2.464 | 1.070 | 78.12 | 18.1 |
| 7.3 | 4.02 | 2.26 | 5.16 | 2.45 | 3.44 | 0.37 | 11.81 | 6.06 | 2.266 | 1.149 | 85.01 | 17.4 |
| 7.4 | 2.20 | 2.14 | -0.99 | -0.78 | 4.22 | 0.28 | 12.41 | 6.92 | 1.853 | 1.521 | 114.09 | 19.6 |
| 7.5 | 0.90 | 2.22 | -0.73 | -1.87 | 4.47 | 0.17 | 12.22 | 7.18 | 1.800 | 1.562 | 118.73 | 20.2 |
| 7.6 | 0.44 | 2.27 | -2.99 | -3.03 | 2.50 | 0.10 | 8.04 | 4.38 | 1.314 | 1.350 | 104.00 | 20.8 |
| 7.7 | 1.03 | 2.35 | -2.09 | -2.30 | 1.68 | 0.05 | 6.15 | 3.13 | 1.243 | 1.057 | 82.47 | 19.2 |
| 7.8 | 0.91 | 2.42 | -2.56 | -2.63 | 2.33 | 0.05 | 7.67 | 4.16 | 1.344 | 1.246 | 98.48 | 20.4 |
| 7.9 | 0.82 | 2.47 | -3.07 | -2.90 | 1.57 | 0.05 | 5.50 | 2.89 | 1.106 | 1.073 | 85.89 | 21.4 |
| 8.0 | 1.02 | 2.54 | -2.89 | -2.75 | 1.56 | 0.05 | 5.35 | 2.85 | 1.129 | 1.026 | 83.17 | 21.2 |
| 8.1 | 0.65 | 2.62 | -4.12 | -3.50 | 1.13 | 0.08 | 3.74 | 2.03 | 0.833 | 0.989 | 81.23 | 25.2 |
| 8.2 | 1.02 | 2.67 | -2.95 | -2.93 | 1.18 | 0.13 | 3.84 | 2.07 | 0.996 | 0.862 | 71.61 | 22.8 |
| 8.3 | 0.98 | 2.70 | -3.33 | -3.16 | 0.60 | 0.19 | 1.96 | 0.98 | 0.721 | 0.635 | 53.43 | 27.9 |
| 8.4 | 1.11 | 2.71 | -3.29 | -3.10 | 0.42 | 0.24 | 1.25 | 0.54 | 0.647 | 0.492 | 41.92 | 30.7 |
| 8.5 | 1.65 | 2.75 | -1.76 | -2.23 | 0.28 | 0.28 | 0.38 | 0.09 | 0.951 | 0.164 | 14.16 | 33.4 |
| 8.6 | 1.69 | 2.66 | -1.40 | -2.08 | 0.47 | 0.30 | 0.56 | 0.23 | 1.014 | 0.218 | 19.02 | 29.7 |
| 8.7 | 1.79 | 2.70 | -0.97 | -1.85 | 0.41 | 0.27 | 0.35 | 0.08 | 1.095 | 0.157 | 13.82 | 31.1 |
| 8.8 | 1.95 | 2.74 | -0.51 | -1.59 | 0.43 | 0.30 | 0.31 | 0.07 | 1.189 | 0.146 | 13.02 | 29.1 |
| 8.9 | 2.08 | 2.76 | -0.24 | -1.43 | 0.55 | 0.33 | 0.39 | 0.15 | 1.249 | 0.169 | 15.22 | 23.8 |
| 9.0 | 2.04 | 2.76 | -0.05 | -1.40 | 0.65 | 0.34 | 0.40 | 0.19 | 1.272 | 0.182 | 16.64 | 20.8 |
| 9.1 | 1.99 | 2.76 | 0.07 | -1.42 | 0.62 | 0.36 | 0.39 | 0.17 | 1.281 | 0.179 | 16.48 | 20.4 |
| 9.2 | 2.13 | 2.83 | 0.32 | -1.32 | 0.65 | 0.33 | 0.34 | 0.09 | 1.337 | 0.164 | 15.30 | 17.5 |
| 9.3 | 2.15 | 2.89 | 0.45 | -1.25 | 0.70 | 0.44 | 0.48 | 0.06 | 1.366 | 0.197 | 18.54 | 14.1 |
| 9.4 | 2.13 | 2.88 | 0.46 | -1.17 | 0.84 | 0.38 | 0.36 | 0.05 | 1.363 | 0.193 | 18.36 | 13.3 |
| 9.5 | 1.91 | 2.87 | 0.59 | -1.15 | 0.73 | 0.41 | 0.32 | 0.02 | 1.350 | 0.181 | 17.43 | 12.4 |
| 9.6 | 2.09 | 2.97 | 0.79 | -1.07 | 0.66 | 0.40 | 0.28 | 0.01 | 1.406 | 0.159 | 15.48 | 8.5 |
| 9.7 | 2.13 | 3.07 | 0.92 | -1.05 | 0.58 | 0.42 | 0.32 | 0.00 | 1.437 | 0.152 | 14.98 | 7.3 |
| 9.8 | 2.23 | 3.12 | 0.98 | -0.95 | 0.88 | 0.56 | 0.37 | -0.11 | 1.467 | 0.206 | 20.43 | 6.5 |
| 9.9 | 1.90 | 3.17 | 1.08 | -0.96 | 1.02 | 0.70 | 0.40 | -0.03 | 1.452 | 0.244 | 24.45 | 6.7 |
| 10.0 | 2.12 | 3.13 | 1.16 | -0.88 | 0.76 | 0.75 | 0.39 | 0.05 | 1.477 | 0.214 | 21.65 | 5.9 |
| 10.1 | 2.06 | 3.13 | 1.23 | -0.84 | 0.54 | 0.76 | 0.38 | -0.06 | 1.476 | 0.190 | 19.45 | 5.4 |
| 10.2 | 2.25 | 3.23 | 1.34 | -0.80 | 0.42 | 0.82 | 0.38 | 0.02 | 1.518 | 0.177 | 18.35 | 5.4 |
| 10.3 | 2.48 | 3.21 | 1.39 | -0.81 | 0.55 | 1.04 | 0.44 | 0.03 | 1.551 | 0.217 | 22.64 | 6.0 |
| 10.4 | 2.50 | 3.22 | 1.49 | -0.84 | 0.62 | 1.06 | 0.37 | 0.00 | 1.566 | 0.218 | 23.03 | 6.0 |
| 10.5 | 2.54 | 3.16 | 1.57 | -0.84 | 0.71 | 1.21 | 0.50 | 0.02 | 1.577 | 0.256 | 27.21 | 6.4 |
| 10.6 | 2.57 | 3.05 | 1.71 | -0.90 | 0.87 | 1.28 | 0.55 | -0.03 | 1.589 | 0.283 | 30.37 | 6.6 |
| 10.7 | 2.62 | 3.06 | 1.63 | -0.87 | 0.82 | 1.24 | 0.67 | -0.13 | 1.587 | 0.287 | 31.11 | 6.6 |
| 10.8 | 2.66 | 3.16 | 1.55 | -0.81 | 0.97 | 1.39 | 0.65 | -0.17 | 1.599 | 0.315 | 34.44 | 6.9 |
| 10.9 | 2.45 | 2.96 | 1.55 | -0.73 | 1.01 | 1.51 | 0.63 | -0.21 | 1.559 | 0.336 | 37.16 | 6.6 |
| 11.0 | 2.74 | 2.83 | 1.56 | -0.76 | 0.98 | 1.87 | 0.56 | -0.15 | 1.583 | 0.359 | 39.97 | 7.1 |
| 11.1 | 2.72 | 2.73 | 1.65 | -0.79 | 1.81 | 2.01 | 0.63 | -0.43 | 1.606 | 0.462 | 52.01 | 8.2 |
| 11.2 | 2.41 | 2.66 | 1.75 | -0.71 | 1.53 | 1.60 | 0.48 | -0.35 | 1.556 | 0.387 | 43.88 | 6.8 |
| 11.3 | 2.33 | 2.39 | 1.79 | -0.65 | 1.37 | 1.77 | 0.52 | -0.34 | 1.526 | 0.400 | 45.76 | 6.7 |
| 11.4 | 2.32 | 2.33 | 1.92 | -0.64 | 1.41 | 1.44 | 0.59 | -0.44 | 1.527 | 0.375 | 43.34 | 6.4 |
| 11.5 | 2.18 | 2.36 | 1.89 | -0.50 | 1.58 | 1.37 | 0.65 | -0.51 | 1.517 | 0.396 | 46.12 | 6.5 |
| 11.6 | 2.04 | 2.33 | 1.93 | -0.35 | 1.53 | 1.32 | 0.62 | -0.51 | 1.500 | 0.386 | 45.33 | 6.3 |
| 11.7 | 1.85 | 2.43 | 1.94 | -0.15 | 1.17 | 1.18 | 0.66 | -0.35 | 1.480 | 0.339 | 40.19 | 5.6 |
| 11.8 | 1.96 | 2.51 | 2.00 | -0.23 | 1.02 | 1.29 | 0.54 | -0.10 | 1.502 | 0.316 | 37.83 | 5.5 |
| 11.9 | 2.36 | 2.46 | 2.14 | -0.37 | 1.24 | 1.25 | 0.56 | -0.21 | 1.558 | 0.327 | 39.41 | 6.3 |
| 12.0 | 1.84 | 2.46 | 2.15 | -0.28 | 1.00 | 1.17 | 0.62 | -0.20 | 1.498 | 0.311 | 37.77 | 5.4 |
| 12.1 | 2.25 | 2.61 | 2.39 | -0.31 | 0.92 | 1.18 | 0.69 | -0.16 | 1.582 | 0.293 | 35.97 | 6.3 |
| 12.2 | 2.25 | 2.67 | 2.17 | -0.31 | 0.98 | 1.18 | 0.79 | -0.16 | 1.570 | 0.313 | 38.70 | 6.3 |
| 12.3 | 2.37 | 2.79 | 2.20 | -0.35 | 1.13 | 1.43 | 0.81 | -0.20 | 1.605 | 0.350 | 43.63 | 7.0 |
| 12.4 | 2.39 | 2.70 | 2.27 | -0.29 | 1.27 | 1.38 | 0.66 | -0.19 | 1.604 | 0.343 | 43.12 | 7.0 |
| 12.5 | 2.28 | 2.85 | 2.42 | -0.28 | 1.18 | 1.50 | 0.74 | -0.18 | 1.625 | 0.351 | 44.48 | 7.3 |
| 12.6 | 2.38 | 2.80 | 2.55 | -0.29 | 1.14 | 1.56 | 0.70 | -0.16 | 1.642 | 0.345 | 44.05 | 7.5 |
| 12.7 | 2.41 | 2.81 | 2.77 | -0.29 | 1.20 | 1.72 | 0.78 | -0.19 | 1.673 | 0.368 | 47.42 | 8.1 |
| 12.8 | 2.40 | 2.66 | 2.85 | -0.28 | 1.17 | 1.81 | 1.04 | -0.25 | 1.672 | 0.400 | 51.94 | 8.4 |
| 12.9 | 2.56 | 2.65 | 2.90 | -0.25 | 1.22 | 1.72 | 1.14 | -0.20 | 1.692 | 0.403 | 52.64 | 8.7 |
| 13.0 | 2.47 | 2.78 | 2.99 | -0.29 | 1.47 | 1.85 | 1.42 | -0.24 | 1.720 | 0.459 | 60.51 | 9.6 |
| 13.1 | 2.57 | 2.72 | 2.93 | -0.21 | 1.53 | 1.85 | 1.41 | -0.33 | 1.719 | 0.464 | 61.67 | 9.6 |
| 13.5 | 2.35 | 2.64 | 2.96 | -0.08 | 1.56 | 2.00 | 1.71 | -0.15 | 1.707 | 0.515 | 70.50 | 10.1 |
| 14.0 | 2.51 | 1.97 | 2.43 | -0.19 | 1.72 | 2.60 | 3.01 | 0.11 | 1.682 | 0.727 | 103.15 | 13.0 |
| 14.5 | 2.42 | 1.09 | 1.40 | -0.22 | 2.57 | 2.53 | 2.99 | -0.43 | 1.547 | 0.871 | 128.07 | 14.9 |
| 15.0 | 1.13 | 0.94 | 1.15 | 0.49 | 2.63 | 2.17 | 2.44 | -0.21 | 1.362 | 0.886 | 134.72 | 14.7 |
| 15.5 | 1.15 | 0.83 | 1.20 | 0.16 | 2.00 | 1.72 | 2.63 | 0.32 | 1.309 | 0.808 | 126.89 | 12.5 |
| 16.0 | 1.16 | 1.10 | 0.74 | -0.08 | 1.63 | 1.30 | 2.41 | 0.49 | 1.233 | 0.722 | 117.03 | 10.3 |
| 16.5 | 1.30 | 1.36 | 0.56 | -0.24 | 1.79 | 1.42 | 2.10 | 0.36 | 1.253 | 0.706 | 118.04 | 10.6 |
| 17.0 | 0.99 | 1.18 | 0.04 | -0.66 | 1.80 | 1.57 | 1.77 | 0.03 | 1.141 | 0.751 | 129.40 | 13.8 |
| 17.5 | 1.08 | 1.31 | 0.45 | -0.29 | 1.77 | 1.70 | 1.41 | -0.17 | 1.190 | 0.683 | 121.20 | 10.5 |
| 18.0 | 0.93 | 1.07 | 0.44 | -0.20 | 2.47 | 1.69 | 1.70 | -0.03 | 1.209 | 0.808 | 147.33 | 12.9 |
| 18.5 | 0.57 | 0.45 | 0.34 | -0.15 | 1.41 | 1.67 | 1.05 | -0.08 | 0.976 | 0.705 | 132.28 | 11.6 |
| 19.0 | 0.83 | 0.81 | 0.67 | -0.18 | 1.29 | 1.08 | 0.98 | -0.06 | 1.033 | 0.541 | 104.11 | 6.8 |
| 19.5 | 1.14 | 1.16 | 0.72 | -0.31 | 1.56 | 1.35 | 1.37 | -0.11 | 1.175 | 0.608 | 120.26 | 8.4 |
| 20.0 | 0.82 | 1.01 | 0.41 | -0.24 | 1.56 | 1.64 | 1.31 | -0.24 | 1.101 | 0.682 | 138.32 | 10.5 |
| 20.5 | 0.58 | 0.72 | 0.65 | -0.10 | 1.92 | 2.04 | 1.50 | -0.07 | 1.137 | 0.800 | 166.32 | 12.6 |
| 21.0 | 0.44 | 0.56 | 0.39 | -0.11 | 1.71 | 1.93 | 1.47 | -0.29 | 1.056 | 0.806 | 171.66 | 13.6 |
| 21.5 | 0.39 | 0.45 | 0.35 | -0.03 | 1.59 | 1.77 | 1.30 | -0.19 | 1.000 | 0.776 | 169.15 | 13.1 |
| 22.0 | 0.18 | 0.24 | 0.24 | 0.10 | 1.52 | 1.45 | 1.32 | -0.14 | 0.914 | 0.784 | 174.75 | 14.5 |
| 22.5 | -0.03 | 0.11 | 0.31 | 0.11 | 1.23 | 1.38 | 1.09 | -0.05 | 0.829 | 0.746 | 170.22 | 15.2 |
| 23.0 | -0.10 | 0.08 | 0.17 | 0.03 | 1.19 | 1.11 | 1.34 | 0.00 | 0.795 | 0.765 | 178.24 | 16.7 |
| 23.5 | -0.06 | 0.04 | -0.18 | -0.06 | 0.93 | 1.21 | 1.03 | -0.03 | 0.705 | 0.750 | 178.64 | 19.0 |
| 24.0 | 0.03 | 0.05 | 0.05 | 0.00 | 0.76 | 0.90 | 0.82 | -0.07 | 0.660 | 0.625 | 152.13 | 16.2 |
| 24.5 | 0.09 | 0.11 | 0.00 | 0.04 | 0.82 | 0.97 | 0.89 | -0.07 | 0.695 | 0.645 | 160.25 | 15.5 |
| 25.0 | 0.06 | 0.01 | -0.02 | 0.00 | 0.72 | 0.76 | 0.69 | -0.03 | 0.607 | 0.595 | 150.78 | 17.3 |

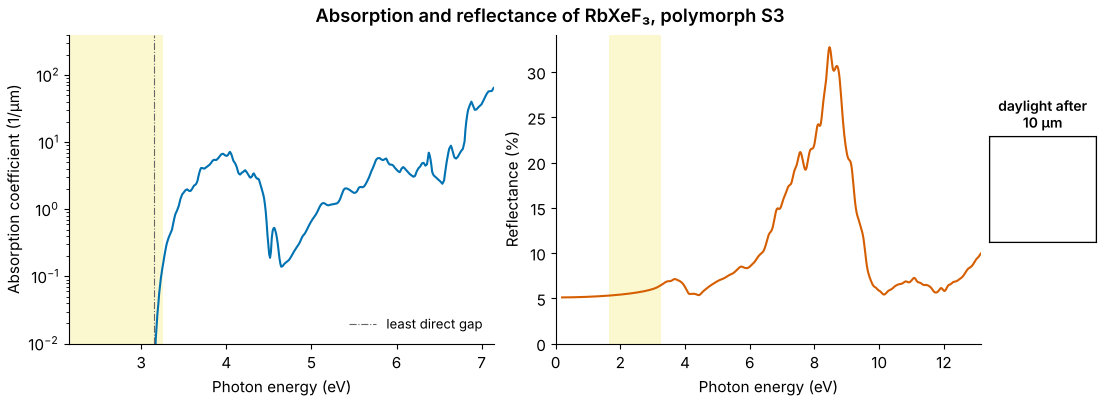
The absorption coefficient of the mean permittivity (left), and the reflectance face on as a mean over polarisations, smoothed by 0.05 eV (middle), moved up by 1.43 eV to HSE06's gap. Yellow marks the visible range. The square is the colour of daylight after 10 µm of the crystal, with no loss to reflection.

Daylight that has passed 10 µm of the crystal has the CIELAB coordinates L* 100, a* 0, b* 0, which is colourless. With no shift it has L* 5, a* 33, b* 5, which is dark purple-red. Daylight and the eye are the CIE's standards, D65 and the observer of 1931. Excitons, which are left out, absorb below the gap, and so could colour it.

These are the most prominent peaks of the mean ε₂ between bands below 13 eV, after smoothing by 0.1 eV. The shares are those of the transitions within 0.25 eV of each, by the shells on which they start and end.

| Energy (eV) | ε₂ | Largest shares |
| --- | --- | --- |
| 3.94 | 0.48 | F p → Xe p 50% and F p → F p 38% |
| 7.38 | 5.71 | F p → Xe p 46% and F p → F p 35% |
| 11.20 | 1.20 | F p → Xe d 19%, F p → Rb d 14% and Xe p → Xe d 11% |

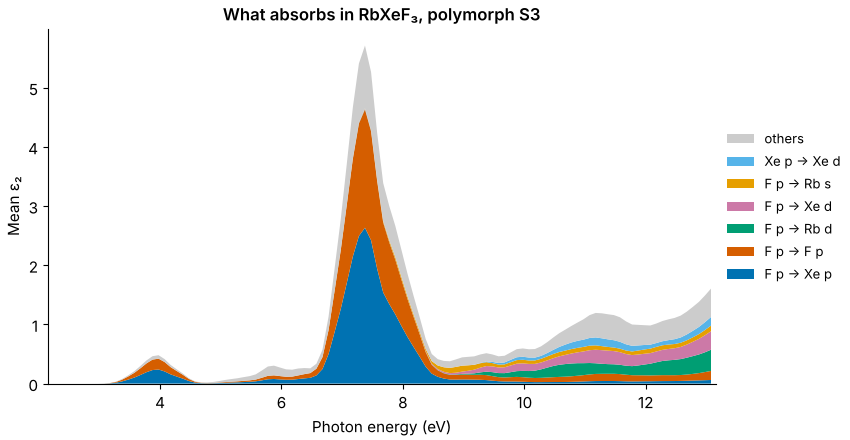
The mean ε₂, moved up by 1.43 eV to HSE06's gap, smoothed by 0.1 eV and split by the shells on which its transitions start and end. The shares are those at the coarser mesh's points, by the states' weights in the atoms' spheres.

#### Energy loss and films

A fast electron loses energy in proportion to −Im(1/ε), which peaks at a plasmon, where ε₁ passes through zero. A peak at which ε₁ stays far from zero comes from transitions between bands, and the main plasmon can lie above the range shown. Local fields, which are left out, move such peaks, and transitions above 30 eV count here only by their static part. The curve is highest near the end of its range, and isn't reliable there, since local fields can damp such a rise strongly and the calculated bands are running out.

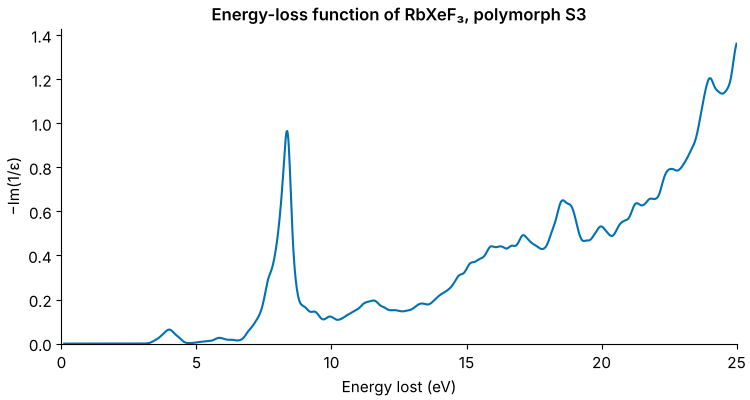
The loss function of the mean permittivity, as fast electrons would see it at small angles, moved up by 1.43 eV to HSE06's gap, smoothed by 0.1 eV.

| Peak (eV) | −Im(1/ε) | ε₁ there | ε₂ there |
| --- | --- | --- | --- |
| 8.36 | 0.97 | 0.25 | 0.87 |
| 18.56 | 0.65 | 0.49 | 1.32 |

A free-standing film of thickness d passes the share |(1 − r²) e^(iδ) / (1 − r² e^(2iδ))|² of the light, with r = (√ε − 1)/(√ε + 1) and δ = 2π √ε d/λ. The table gives it in %, for the mean permittivity.

| Wavelength (nm) | 50 nm | 200 nm | 1000 nm |
| --- | --- | --- | --- |
| 193 | 80.6 | 43.2 | 2.6 |
| 248 | 79.7 | 77.6 | 47.4 |
| 355 | 70.0 | 67.3 | 15.1 |
| 405 | 79.4 | 81.4 | 90.8 |
| 486 | 83.7 | 83.5 | 85.8 |
| 589 | 87.6 | 97.9 | 80.3 |
| 656 | 89.5 | 99.9 | 97.7 |
| 1064 | 95.4 | 82.6 | 100.0 |
| 1550 | 97.7 | 82.5 | 99.4 |
| 2500 | 99.1 | 89.5 | 88.6 |

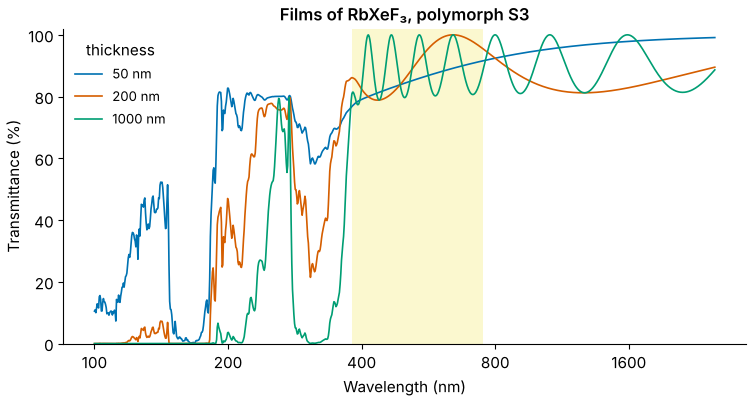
The transmittance of free-standing films of fine grains, with their interference fringes, moved up by 1.43 eV to HSE06's gap. Yellow marks the visible range.

#### Refractive index

Under the gap the principal indices are the roots of the tensor's eigenvalues, and the birefringence is the greatest less the least. The lattice's part, which lowers the index in the infrared, is left out.

| Wavelength (nm) | Least | Middle | Greatest | Mean | Birefringence |
| --- | --- | --- | --- | --- | --- |
| 486 | 1.462 | 1.485 | 1.902 | 1.616 | 0.440 |
| 589 | 1.456 | 1.473 | 1.874 | 1.601 | 0.418 |
| 656 | 1.454 | 1.469 | 1.864 | 1.595 | 0.410 |
| 1064 | 1.448 | 1.460 | 1.839 | 1.582 | 0.391 |
| 1550 | 1.446 | 1.457 | 1.832 | 1.579 | 0.386 |
| 2500 | 1.446 | 1.456 | 1.828 | 1.577 | 0.383 |
| 5000 | 1.445 | 1.455 | 1.826 | 1.576 | 0.381 |

The Abbe number is (n₅₈₉ − 1)/(n₄₈₆ − n₆₅₆) = 0.6009/0.02098 = 29. Infrared phonons and excitons, which are missing, would both lower it.

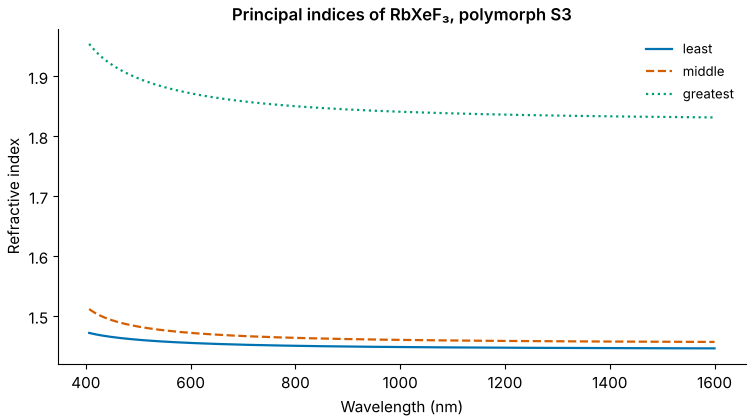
The three principal refractive indices where the crystal doesn't absorb by direct transitions, moved up by 1.43 eV to HSE06's gap. The lattice's part is left out.

Up to 2.36 eV the mean permittivity fits Sellmeier's form n² = 1.9856 + 0.5273 λ²/(λ² − 0.04933), with λ in µm, and misses by 7.6e-05 as a root mean square. From it come the group index, n − λ dn/dλ, and the dispersion of the group velocity, λ³/(2πc²) d²n/dλ². The lattice's part, which turns the dispersion negative in the infrared, is left out.

| Wavelength (nm) | Index | Group index | Dispersion (fs²/mm) |
| --- | --- | --- | --- |
| 589 | 1.613 | 1.676 | 239 |
| 656 | 1.607 | 1.655 | 194 |
| 1064 | 1.593 | 1.609 | 94 |
| 1550 | 1.589 | 1.596 | 60 |
| 2500 | 1.587 | 1.589 | 36 |

#### Excitons

The gap is indirect, so this is the exciton between the two band edges, and not the one that light makes directly. The band structure's run gave the edges' curvatures along x, y and z, as inverse masses in units of the free electron's: -0.005, 0.441, 0.451 for holes and 0.136, 0.567, 0.105 for electrons. Their means are 0.296 and 0.269, so the reduced mass is μ = 1/(0.296 + 0.269) = 1.770. With the electronic permittivity ε = 2.51, the hydrogen model binds an exciton by 13.606 eV × μ/ε² = 3814 meV, at a radius of 0.529 Å × ε/μ = 0.8 Å. That radius is under 8 Å, the least at which the model is trusted here, so the number only says that the exciton is tightly bound.

#### As a solar absorber

A film of thickness d with a mirror behind it absorbs the share 1 − exp(−2αd) of each energy in the standard spectrum AM1.5G (ASTM G173, 1000 W/m²), which gives its short-circuit current J. Its dark current is taken as the emission of a perfect absorber with its gap of 3.1153 eV, without spin–orbit coupling, at 300 K: J₀ = 2πq (kT)³ (x² + 2x + 2) exp(−x)/(h³c²) = 1.87e-46 mA/cm², with q the electron's charge and x the gap over kT. So a weak edge lowers the current, and isn't allowed to raise the open-circuit voltage, V = kT ln(J/J₀ + 1)/q. The efficiency is the greatest power on the diode's curve, J × V × the fill factor, over the sunlight's. All the sunlight above the gap would give 1.3 mA/cm² and 3.3%, which is Shockley and Queisser's limit. Defects, reflection and transport are left out.

| Thickness (nm) | J (mA/cm²) | Share of the light above the gap (%) | V (V) | Fill factor | Efficiency (%) |
| --- | --- | --- | --- | --- | --- |
| 50 | 0.15 | 12 | 2.674 | 0.946 | 0.4 |
| 100 | 0.27 | 21 | 2.688 | 0.946 | 0.7 |
| 200 | 0.42 | 33 | 2.700 | 0.946 | 1.1 |
| 500 | 0.64 | 50 | 2.711 | 0.947 | 1.6 |
| 1000 | 0.78 | 61 | 2.716 | 0.947 | 2.0 |
| 2000 | 0.90 | 69 | 2.719 | 0.947 | 2.3 |
| 5000 | 1.01 | 78 | 2.722 | 0.947 | 2.6 |

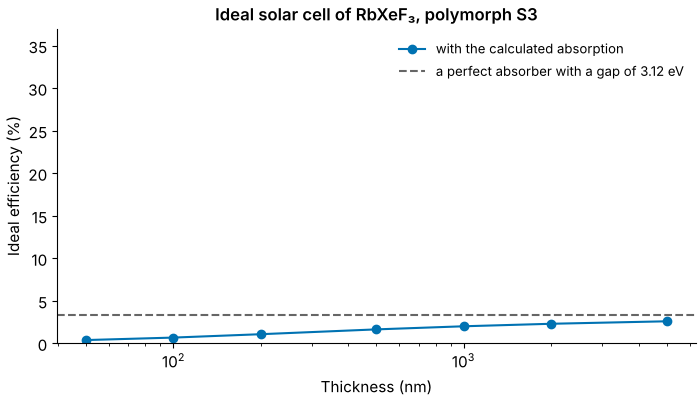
An ideal solar cell's efficiency against the film's thickness, with two passes of the light and a perfect absorber's dark current.

#### Error bars

Each value was found again from the coarser mesh's spectrum, and with the gap raised by its own error bar. Its error bar is the root of the sum of the two changes' squares. That covers the sampling of the Brillouin zone alone. The last column has each value with r²SCAN+rVV10's own gap, and so shows how much it hangs on the functional. Neither covers excitons, local fields or the lattice's motion.

|  | Finer mesh | Coarser mesh | Gap raised by its error bar | ± | With no shift |
| --- | --- | --- | --- | --- | --- |
| Mean electronic permittivity after the shift | 2.513 | 2.527 | 2.512 | 0.015 | 2.762 |
| Least principal permittivity | 2.088 | 2.095 | 2.088 | 0.007 | 2.213 |
| Greatest principal permittivity | 3.334 | 3.363 | 3.333 | 0.030 | 3.803 |
| Mean index at 589 nm | 1.6009 | 1.6050 | 1.6007 | 0.0041 | – |
| Birefringence at 589 nm without local fields | 0.4181 | 0.4242 | 0.4179 | 0.0060 | – |
| Abbe number | 28.6 | 29.3 | 28.7 | 0.7 | – |
| Energy at which absorption first reaches 1 per µm (eV) | 3.426 | 3.440 | 3.429 | 0.014 | 2.062 |
| Absorption 0.5 eV above the least direct gap (1/µm) | 2.47 | 1.57 | 2.48 | 0.90 | 1.45 |
| Absorption 1 eV above the least direct gap (1/µm) | 3.37 | 4.70 | 3.38 | 1.32 | 2.09 |
| Ideal solar efficiency of a 500 nm film (%) | 1.65 | 1.50 | 1.63 | 0.15 | 15.33 |
| Ideal solar efficiency of a 2 µm film (%) | 2.31 | 2.21 | 2.29 | 0.09 | 21.30 |
| Solar limit of a perfect absorber with the same gap (%) | 3.33 | 3.33 | 3.30 | 0.03 | 29.16 |
| Reflectance at 589 nm (%) | 5.45 | 5.51 | 5.45 | 0.06 | 7.38 |

The error bar of HSE06's gaps is the 0.0037 eV between its two meshes, and covers the mesh alone.

#### Limits

The shift rests on HSE06. Another hybrid can give another gap, which the error bars don't cover.

The exciton's radius is too small for the hydrogen model, so its binding is only a rough size.

Local fields differ between the axes, so they can change the birefringence by far more than its error bar here. A self-consistent response to a field includes them, and this spectrum doesn't.

HSE06's gap may not have fully settled, since a run with more cycles gives a slightly different one. The error bars don't cover that.



Further known sources of error: the limited number of empty bands; the electrons' incomplete convergence.

## Carrier masses of RbXeF3 (S3)

The bands are VASP's, in r²SCAN, with a Hubbard U where the polymorph has one.

The values are those of state S3, which stands for the polymorph.

### The bands

The cell, in Å, is the one relaxed in r²SCAN+rVV10, with 20 atoms. Tensors below are in its Cartesian frame, directions in square brackets are the nearest short multiples of its vectors, within 8°, and k-points are fractions of its reciprocal vectors.

```
    0.0000     3.9381     0.0000
   -0.1422     0.0000     8.1046
   13.3074    -1.9690     0.0867
```

The density was found in r²SCAN without spin–orbit coupling, in VASP, with plane waves to 500 eV on a 7×3×7 mesh. rVV10, which serves the forces, is left out. The last run stopped on the change in energy, with the density's residual still at 0.039.

VASP printed these iterations, with the energy, its change and the residuals:

```
       N       E                     dE             d eps       ncg     rms          rms(c)
DAV:   1    -0.229478264439E+03   -0.22948E+03   -0.10068E+01 14710   0.312E+01    0.351E+01
DAV:   2    -0.237418634152E+03   -0.79404E+01   -0.19958E+02 13150   0.588E+01    0.211E+01
DAV:   3    -0.228928340612E+03    0.84903E+01   -0.16125E+01 13210   0.291E+01    0.924E+00
DAV:   4    -0.226723286967E+03    0.22051E+01   -0.12492E+01 13710   0.263E+01    0.986E+00
DAV:   5    -0.226863256747E+03   -0.13997E+00   -0.12488E+00 11540   0.693E+00    0.956E+00
DAV:   6    -0.226867151673E+03   -0.38949E-02   -0.56340E-02 14270   0.111E+00    0.110E+01
DAV:   7    -0.226851478021E+03    0.15674E-01   -0.98595E-02 13650   0.246E+00    0.555E+00
DAV:   8    -0.226707327637E+03    0.14415E+00   -0.17345E-01 13750   0.248E+00    0.685E+00
DAV:   9    -0.226688887099E+03    0.18441E-01   -0.46937E-02 12000   0.104E+00    0.615E+00
DAV:  10    -0.226673929512E+03    0.14958E-01   -0.92559E-03 14060   0.692E-01    0.306E+00
DAV:  11    -0.226584389282E+03    0.89540E-01   -0.14138E-01 13210   0.237E+00    0.249E+00
DAV:  12    -0.226565294262E+03    0.19095E-01   -0.30982E-02 13950   0.113E+00    0.675E-01
DAV:  13    -0.226555561887E+03    0.97324E-02   -0.23898E-02 13790   0.114E+00    0.236E+00
DAV:  14    -0.226554373198E+03    0.11887E-02   -0.51357E-03 13830   0.372E-01    0.292E+00
DAV:  15    -0.226553849984E+03    0.52321E-03   -0.89480E-04 13900   0.198E-01    0.235E+00
DAV:  16    -0.226553590524E+03    0.25946E-03   -0.10662E-03 14600   0.228E-01    0.112E+00
DAV:  17    -0.226553135052E+03    0.45547E-03   -0.98818E-04 14800   0.215E-01    0.992E-02
DAV:  18    -0.226553144488E+03   -0.94361E-05   -0.32272E-04 10930   0.775E-02    0.390E-01
DAV:  19    -0.226553140715E+03    0.37736E-05   -0.24874E-05  6760   0.310E-02
   1 F= -.22655314E+03 E0= -.22655314E+03  d E =-.196635E-17
```

Transport needs the bands' slopes within a few kT of each edge, which a uniform mesh smooths over where a valley is narrow. So the levels were found on a 10×6×10 mesh. No band bends sharply enough near an edge to need a finer spacing there. The mesh has 172 distinct k-points. 12 valence and 4 conduction bands come within 1.2 eV of the edges, and BoltzTraP2 fitted each by a Fourier series that reaches 246 Å in real space. The density, the levels and the fit took 1513 s on 60 CPUs (Intel Xeon).

These are the levels in eV that VASP returned at the 160 k-points that come nearest to either edge, with the nearest first. V1 is the highest valence level and C1 the lowest conduction level.

| k | V3 | V2 | V1 | C1 | C2 | C3 |
| --- | --- | --- | --- | --- | --- | --- |
| (0.5, 0, 0) | −0.7763 | −0.7227 | −0.7223 | 1.5347 | 1.5479 | 1.7681 |
| (0.5, 0, 0.1) | −0.7763 | −0.7228 | −0.7223 | 1.5344 | 1.5481 | 1.7677 |
| (0, 0, 0.5) | −0.8032 | −0.7597 | −0.7578 | 0.9678 | 1.2765 | 1.6974 |
| (0.5, 0, 0.2) | −0.7764 | −0.7229 | −0.7224 | 1.5339 | 1.5485 | 1.7671 |
| (0, 0, 0.4) | −0.8034 | −0.7599 | −0.7578 | 0.9690 | 1.2753 | 1.6957 |
| (0, 0, 0.3) | −0.8035 | −0.7598 | −0.7577 | 0.9721 | 1.2721 | 1.6915 |
| (0, 0, 0.2) | −0.8034 | −0.7599 | −0.7578 | 0.9758 | 1.2680 | 1.6865 |
| (0, 0.167, −0.4) | −0.8259 | −0.7912 | −0.7803 | 0.9785 | 1.3341 | 1.6093 |
| (0, 0, 0.1) | −0.8034 | −0.7598 | −0.7580 | 0.9790 | 1.2646 | 1.6825 |
| (0, 0.167, 0.5) | −0.8261 | −0.7912 | −0.7805 | 0.9794 | 1.3343 | 1.6145 |
| (0, 0, 0) | −0.8036 | −0.7599 | −0.7582 | 0.9801 | 1.2632 | 1.6810 |
| (0, 0.167, −0.3) | −0.8259 | −0.7910 | −0.7804 | 0.9804 | 1.3317 | 1.6060 |
| (0.4, 0.167, −0.1) | −0.8452 | −0.7770 | −0.7350 | 1.5022 | 1.5973 | 1.6206 |
| (0.4, 0.167, 0) | −0.8452 | −0.7772 | −0.7351 | 1.5023 | 1.5992 | 1.6206 |
| (0.4, 0.167, −0.2) | −0.8452 | −0.7771 | −0.7351 | 1.5023 | 1.5948 | 1.6203 |
| (0.4, 0.167, 0.1) | −0.8452 | −0.7769 | −0.7352 | 1.5028 | 1.6002 | 1.6205 |
| (0.4, 0.167, −0.3) | −0.8452 | −0.7768 | −0.7352 | 1.5028 | 1.5931 | 1.6199 |
| (0.4, 0.167, 0.2) | −0.8451 | −0.7770 | −0.7353 | 1.5035 | 1.5996 | 1.6199 |
| (0.4, 0.167, 0.3) | −0.8452 | −0.7767 | −0.7353 | 1.5039 | 1.5981 | 1.6193 |
| (0.4, 0.167, 0.4) | −0.8454 | −0.7767 | −0.7353 | 1.5041 | 1.5960 | 1.6189 |
| (0.4, 0.167, −0.4) | −0.8454 | −0.7767 | −0.7353 | 1.5034 | 1.5928 | 1.6192 |
| (0.4, 0.167, 0.5) | −0.8455 | −0.7767 | −0.7354 | 1.5039 | 1.5938 | 1.6188 |
| (0, 0.167, 0.4) | −0.8261 | −0.7915 | −0.7804 | 0.9825 | 1.3320 | 1.6193 |
| (0, 0.167, −0.2) | −0.8259 | −0.7910 | −0.7805 | 0.9842 | 1.3277 | 1.6057 |
| (0, 0.167, 0.3) | −0.8259 | −0.7914 | −0.7804 | 0.9872 | 1.3281 | 1.6223 |
| (0, 0.167, −0.1) | −0.8257 | −0.7909 | −0.7803 | 0.9889 | 1.3237 | 1.6083 |
| (0, 0.167, 0.2) | −0.8259 | −0.7915 | −0.7806 | 0.9912 | 1.3240 | 1.6217 |
| (0, 0.167, 0) | −0.8258 | −0.7912 | −0.7804 | 0.9922 | 1.3212 | 1.6130 |
| (0, 0.167, 0.1) | −0.8258 | −0.7914 | −0.7804 | 0.9931 | 1.3213 | 1.6182 |
| (0.5, 0.167, 0.2) | −0.8074 | −0.7511 | −0.7508 | 1.5616 | 1.5697 | 1.7686 |
| (0.5, 0.167, 0.4) | −0.8074 | −0.7511 | −0.7508 | 1.5619 | 1.5695 | 1.7685 |
| (0.5, 0.167, 0) | −0.8074 | −0.7511 | −0.7509 | 1.5613 | 1.5701 | 1.7683 |
| (0.5, 0.167, 0.1) | −0.8074 | −0.7512 | −0.7509 | 1.5611 | 1.5702 | 1.7684 |
| (0.5, 0.167, 0.3) | −0.8075 | −0.7512 | −0.7509 | 1.5621 | 1.5692 | 1.7686 |
| (0.3, 0.333, 0) | −0.8392 | −0.7979 | −0.7548 | 1.4131 | 1.5624 | 1.6189 |
| (0.3, 0.333, −0.3) | −0.8394 | −0.7979 | −0.7548 | 1.4087 | 1.5557 | 1.6221 |
| (0.3, 0.333, −0.2) | −0.8392 | −0.7980 | −0.7548 | 1.4112 | 1.5587 | 1.6203 |
| (0.3, 0.333, −0.1) | −0.8391 | −0.7981 | −0.7548 | 1.4129 | 1.5612 | 1.6191 |
| (0.3, 0.333, 0.1) | −0.8394 | −0.7978 | −0.7549 | 1.4118 | 1.5618 | 1.6199 |
| (0.3, 0.333, 0.2) | −0.8397 | −0.7978 | −0.7549 | 1.4094 | 1.5594 | 1.6217 |
| (0.3, 0.333, −0.4) | −0.8397 | −0.7979 | −0.7549 | 1.4063 | 1.5533 | 1.6238 |
| (0.3, 0.333, 0.3) | −0.8400 | −0.7977 | −0.7550 | 1.4069 | 1.5563 | 1.6234 |
| (0.3, 0.333, 0.5) | −0.8399 | −0.7978 | −0.7550 | 1.4050 | 1.5525 | 1.6248 |
| (0.3, 0.333, 0.4) | −0.8400 | −0.7978 | −0.7551 | 1.4051 | 1.5537 | 1.6246 |
| (0.4, 0.333, 0) | −0.8875 | −0.8046 | −0.7625 | 1.5576 | 1.6093 | 1.6917 |
| (0.4, 0.333, 0.1) | −0.8870 | −0.8045 | −0.7626 | 1.5577 | 1.6081 | 1.6913 |
| (0.4, 0.333, −0.4) | −0.8881 | −0.8047 | −0.7626 | 1.5540 | 1.6031 | 1.6959 |
| (0.4, 0.333, −0.2) | −0.8882 | −0.8048 | −0.7626 | 1.5556 | 1.6075 | 1.6942 |
| (0.4, 0.333, −0.1) | −0.8880 | −0.8046 | −0.7626 | 1.5568 | 1.6091 | 1.6928 |
| (0.4, 0.333, 0.5) | −0.8877 | −0.8046 | −0.7627 | 1.5540 | 1.6019 | 1.6955 |
| (0.4, 0.333, −0.3) | −0.8882 | −0.8048 | −0.7627 | 1.5545 | 1.6052 | 1.6954 |
| (0.4, 0.333, 0.2) | −0.8871 | −0.8045 | −0.7628 | 1.5571 | 1.6058 | 1.6918 |
| (0.4, 0.333, 0.3) | −0.8872 | −0.8043 | −0.7628 | 1.5559 | 1.6036 | 1.6930 |
| (0.4, 0.333, 0.4) | −0.8874 | −0.8044 | −0.7629 | 1.5547 | 1.6021 | 1.6945 |
| (0.4, 0, 0.3) | −0.8102 | −0.7648 | −0.7630 | 1.4753 | 1.5875 | 1.6001 |
| (0.4, 0, 0.2) | −0.8103 | −0.7648 | −0.7632 | 1.4754 | 1.5874 | 1.5991 |
| (0.4, 0, 0.1) | −0.8101 | −0.7647 | −0.7633 | 1.4760 | 1.5873 | 1.5966 |
| (0.4, 0, 0) | −0.8099 | −0.7645 | −0.7634 | 1.4764 | 1.5873 | 1.5936 |
| (0.4, 0, −0.3) | −0.8095 | −0.7644 | −0.7634 | 1.4768 | 1.5873 | 1.5913 |
| (0.4, 0, −0.2) | −0.8095 | −0.7643 | −0.7634 | 1.4770 | 1.5872 | 1.5903 |
| (0.1, 0.167, 0.4) | −0.8596 | −0.8092 | −0.7645 | 1.0348 | 1.3528 | 1.6206 |
| (0.1, 0.167, 0.2) | −0.8611 | −0.8095 | −0.7646 | 1.0427 | 1.3459 | 1.6251 |
| (0.1, 0.167, 0.3) | −0.8604 | −0.8093 | −0.7646 | 1.0385 | 1.3497 | 1.6243 |
| (0.1, 0.167, 0) | −0.8618 | −0.8094 | −0.7647 | 1.0459 | 1.3415 | 1.6182 |
| (0.1, 0.167, 0.5) | −0.8592 | −0.8092 | −0.7647 | 1.0328 | 1.3539 | 1.6155 |
| (0.1, 0.167, 0.1) | −0.8616 | −0.8095 | −0.7648 | 1.0455 | 1.3426 | 1.6227 |
| (0.1, 0.167, −0.4) | −0.8594 | −0.8092 | −0.7648 | 1.0332 | 1.3528 | 1.6111 |
| (0.1, 0.167, −0.3) | −0.8600 | −0.8093 | −0.7648 | 1.0359 | 1.3498 | 1.6091 |
| (0.1, 0.167, −0.2) | −0.8609 | −0.8095 | −0.7648 | 1.0399 | 1.3459 | 1.6098 |
| (0.1, 0.167, −0.1) | −0.8614 | −0.8095 | −0.7648 | 1.0438 | 1.3428 | 1.6133 |
| (0.3, 0.5, −0.2) | −0.8127 | −0.7819 | −0.7659 | 1.4706 | 1.5073 | 1.7504 |
| (0.3, 0.5, 0) | −0.8127 | −0.7820 | −0.7660 | 1.4686 | 1.5054 | 1.7522 |
| (0.3, 0.5, 0.1) | −0.8127 | −0.7821 | −0.7660 | 1.4654 | 1.5023 | 1.7549 |
| (0.3, 0.5, 0.2) | −0.8126 | −0.7823 | −0.7660 | 1.4624 | 1.4994 | 1.7577 |
| (0.3, 0.5, 0.3) | −0.8125 | −0.7824 | −0.7661 | 1.4606 | 1.4977 | 1.7594 |
| (0.2, 0.5, 0.4) | −0.8141 | −0.7752 | −0.7696 | 1.3231 | 1.3755 | 1.7193 |
| (0.2, 0.5, 0.3) | −0.8141 | −0.7752 | −0.7697 | 1.3244 | 1.3769 | 1.7180 |
| (0.2, 0.5, 0.1) | −0.8139 | −0.7749 | −0.7698 | 1.3327 | 1.3853 | 1.7103 |
| (0.2, 0.5, 0.2) | −0.8140 | −0.7751 | −0.7698 | 1.3281 | 1.3806 | 1.7144 |
| (0.2, 0.5, 0) | −0.8138 | −0.7748 | −0.7699 | 1.3365 | 1.3893 | 1.7070 |
| (0.2, 0.5, −0.1) | −0.8140 | −0.7749 | −0.7700 | 1.3379 | 1.3907 | 1.7057 |
| (0.2, 0.333, −0.3) | −0.8187 | −0.8166 | −0.7740 | 1.2384 | 1.4914 | 1.5555 |
| (0.2, 0.333, −0.2) | −0.8186 | −0.8168 | −0.7740 | 1.2425 | 1.4950 | 1.5529 |
| (0.2, 0.333, 0) | −0.8182 | −0.8168 | −0.7741 | 1.2462 | 1.5007 | 1.5515 |
| (0.2, 0.333, −0.1) | −0.8185 | −0.8169 | −0.7741 | 1.2455 | 1.4985 | 1.5514 |
| (0.2, 0.333, 0.1) | −0.8181 | −0.8168 | −0.7742 | 1.2445 | 1.5006 | 1.5530 |
| (0.2, 0.333, −0.4) | −0.8185 | −0.8166 | −0.7742 | 1.2349 | 1.4890 | 1.5581 |
| (0.2, 0.333, 0.2) | −0.8180 | −0.8166 | −0.7743 | 1.2410 | 1.4983 | 1.5554 |
| (0.2, 0.333, 0.3) | −0.8183 | −0.8166 | −0.7743 | 1.2368 | 1.4945 | 1.5578 |
| (0.2, 0.333, 0.5) | −0.8183 | −0.8164 | −0.7743 | 1.2333 | 1.4887 | 1.5597 |
| (0.2, 0.333, 0.4) | −0.8183 | −0.8164 | −0.7744 | 1.2340 | 1.4909 | 1.5595 |
| (0.1, 0, 0.4) | −0.8380 | −0.8102 | −0.7922 | 1.0217 | 1.2939 | 1.6911 |
| (0.1, 0, 0.3) | −0.8382 | −0.8102 | −0.7923 | 1.0236 | 1.2917 | 1.6881 |
| (0.1, 0.333, 0) | −0.8684 | −0.8227 | −0.7790 | 1.1145 | 1.4468 | 1.4972 |
| (0.1, 0.333, 0.1) | −0.8681 | −0.8228 | −0.7791 | 1.1136 | 1.4474 | 1.4983 |
| (0.1, 0.333, −0.4) | −0.8653 | −0.8229 | −0.7791 | 1.0981 | 1.4331 | 1.5065 |
| (0.1, 0.333, 0.2) | −0.8670 | −0.8228 | −0.7792 | 1.1097 | 1.4454 | 1.5008 |
| (0.1, 0.333, 0.5) | −0.8649 | −0.8230 | −0.7792 | 1.0973 | 1.4333 | 1.5077 |
| (0.1, 0.333, −0.3) | −0.8663 | −0.8228 | −0.7792 | 1.1017 | 1.4355 | 1.5035 |
| (0.1, 0.333, −0.1) | −0.8681 | −0.8226 | −0.7792 | 1.1119 | 1.4439 | 1.4979 |
| (0.1, 0.333, 0.3) | −0.8660 | −0.8230 | −0.7793 | 1.1045 | 1.4411 | 1.5041 |
| (0.1, 0.333, 0.4) | −0.8651 | −0.8231 | −0.7793 | 1.0998 | 1.4365 | 1.5068 |
| (0.1, 0.333, −0.2) | −0.8674 | −0.8227 | −0.7794 | 1.1069 | 1.4396 | 1.5002 |
| (0.1, 0, 0.2) | −0.8382 | −0.8102 | −0.7922 | 1.0268 | 1.2883 | 1.6835 |
| (0.1, 0, 0.1) | −0.8383 | −0.8102 | −0.7922 | 1.0300 | 1.2846 | 1.6790 |
| (0.1, 0, 0) | −0.8382 | −0.8103 | −0.7923 | 1.0321 | 1.2825 | 1.6762 |
| (0.3, 0.167, 0) | −0.8789 | −0.8313 | −0.7895 | 1.3706 | 1.4772 | 1.6208 |
| (0.3, 0.167, −0.3) | −0.8795 | −0.8309 | −0.7895 | 1.3665 | 1.4811 | 1.6125 |
| (0.3, 0.167, −0.2) | −0.8797 | −0.8311 | −0.7895 | 1.3681 | 1.4797 | 1.6140 |
| (0.3, 0.167, −0.1) | −0.8795 | −0.8313 | −0.7895 | 1.3697 | 1.4781 | 1.6173 |
| (0.3, 0.167, 0.1) | −0.8781 | −0.8314 | −0.7896 | 1.3705 | 1.4773 | 1.6235 |
| (0.3, 0.167, 0.2) | −0.8776 | −0.8313 | −0.7896 | 1.3694 | 1.4784 | 1.6241 |
| (0.3, 0.167, −0.4) | −0.8788 | −0.8309 | −0.7897 | 1.3654 | 1.4821 | 1.6132 |
| (0.3, 0.167, 0.3) | −0.8773 | −0.8313 | −0.7898 | 1.3676 | 1.4798 | 1.6224 |
| (0.3, 0.167, 0.5) | −0.8780 | −0.8311 | −0.7898 | 1.3652 | 1.4822 | 1.6157 |
| (0.3, 0.167, 0.4) | −0.8775 | −0.8313 | −0.7899 | 1.3660 | 1.4813 | 1.6191 |
| (0, 0.333, −0.4) | −0.8769 | −0.8575 | −0.8342 | 1.0443 | 1.4100 | 1.4867 |
| (0, 0.333, 0.5) | −0.8767 | −0.8579 | −0.8339 | 1.0454 | 1.4114 | 1.4869 |
| (0, 0.333, −0.3) | −0.8767 | −0.8578 | −0.8343 | 1.0468 | 1.4116 | 1.4842 |
| (0, 0.333, 0.4) | −0.8768 | −0.8587 | −0.8339 | 1.0496 | 1.4156 | 1.4849 |
| (0, 0.333, −0.2) | −0.8765 | −0.8586 | −0.8342 | 1.0521 | 1.4156 | 1.4805 |
| (0, 0.333, 0.3) | −0.8768 | −0.8597 | −0.8338 | 1.0553 | 1.4207 | 1.4814 |
| (0, 0.333, −0.1) | −0.8765 | −0.8596 | −0.8341 | 1.0580 | 1.4204 | 1.4773 |
| (0, 0.333, 0.2) | −0.8766 | −0.8604 | −0.8339 | 1.0607 | 1.4247 | 1.4781 |
| (0, 0.333, 0) | −0.8765 | −0.8605 | −0.8340 | 1.0623 | 1.4240 | 1.4757 |
| (0, 0.333, 0.1) | −0.8766 | −0.8610 | −0.8339 | 1.0633 | 1.4257 | 1.4761 |
| (0.2, 0.167, 0.1) | −0.8806 | −0.8583 | −0.8217 | 1.1861 | 1.3979 | 1.6268 |
| (0.2, 0.167, −0.1) | −0.8807 | −0.8589 | −0.8217 | 1.1862 | 1.3971 | 1.6188 |
| (0.2, 0.167, 0) | −0.8807 | −0.8588 | −0.8218 | 1.1871 | 1.3966 | 1.6232 |
| (0.2, 0.167, 0.2) | −0.8803 | −0.8577 | −0.8218 | 1.1836 | 1.4005 | 1.6283 |
| (0.2, 0.167, 0.3) | −0.8801 | −0.8570 | −0.8218 | 1.1805 | 1.4034 | 1.6269 |
| (0.2, 0.167, −0.2) | −0.8806 | −0.8587 | −0.8218 | 1.1836 | 1.3993 | 1.6153 |
| (0.2, 0.167, 0.4) | −0.8802 | −0.8569 | −0.8220 | 1.1781 | 1.4055 | 1.6232 |
| (0.2, 0.167, −0.4) | −0.8804 | −0.8574 | −0.8220 | 1.1780 | 1.4048 | 1.6154 |
| (0.2, 0.167, −0.3) | −0.8805 | −0.8581 | −0.8220 | 1.1804 | 1.4021 | 1.6141 |
| (0.2, 0.167, 0.5) | −0.8803 | −0.8570 | −0.8221 | 1.1772 | 1.4059 | 1.6188 |
| (0.5, 0.333, 0) | −0.8794 | −0.8266 | −0.8264 | 1.6152 | 1.6183 | 1.7668 |
| (0.5, 0.333, 0.2) | −0.8794 | −0.8265 | −0.8264 | 1.6150 | 1.6185 | 1.7667 |
| (0.5, 0.333, 0.1) | −0.8795 | −0.8266 | −0.8265 | 1.6156 | 1.6178 | 1.7667 |
| (0.5, 0.333, 0.3) | −0.8794 | −0.8265 | −0.8265 | 1.6145 | 1.6191 | 1.7667 |
| (0.5, 0.333, 0.4) | −0.8792 | −0.8266 | −0.8265 | 1.6146 | 1.6190 | 1.7667 |
| (0.4, 0.5, −0.3) | −0.8711 | −0.8483 | −0.8281 | 1.5905 | 1.6041 | 1.7669 |
| (0.4, 0.5, −0.2) | −0.8710 | −0.8483 | −0.8281 | 1.5912 | 1.6046 | 1.7664 |
| (0.4, 0.5, 0) | −0.8707 | −0.8485 | −0.8282 | 1.5888 | 1.6027 | 1.7683 |
| (0.4, 0.5, 0.2) | −0.8700 | −0.8489 | −0.8282 | 1.5853 | 1.5998 | 1.7715 |
| (0.4, 0.5, 0.1) | −0.8703 | −0.8487 | −0.8283 | 1.5868 | 1.6011 | 1.7701 |
| (0.4, 0.5, 0.3) | −0.8701 | −0.8491 | −0.8284 | 1.5845 | 1.5993 | 1.7721 |
| (0.1, 0.5, 0.1) | −0.8620 | −0.8441 | −0.8286 | 1.2276 | 1.2893 | 1.6625 |
| (0.1, 0.5, 0.2) | −0.8614 | −0.8440 | −0.8286 | 1.2221 | 1.2835 | 1.6673 |
| (0.1, 0.5, 0) | −0.8622 | −0.8442 | −0.8287 | 1.2311 | 1.2929 | 1.6595 |
| (0.1, 0.5, 0.3) | −0.8609 | −0.8439 | −0.8287 | 1.2166 | 1.2778 | 1.6721 |
| (0.1, 0.5, 0.4) | −0.8605 | −0.8439 | −0.8287 | 1.2133 | 1.2744 | 1.6749 |
| (0.3, 0, 0.3) | −0.8759 | −0.8658 | −0.8599 | 1.3722 | 1.4065 | 1.6427 |
| (0.3, 0, 0.2) | −0.8764 | −0.8656 | −0.8601 | 1.3728 | 1.4059 | 1.6404 |
| (0.3, 0, 0.1) | −0.8771 | −0.8653 | −0.8602 | 1.3740 | 1.4050 | 1.6367 |
| (0.3, 0, 0) | −0.8776 | −0.8651 | −0.8604 | 1.3751 | 1.4039 | 1.6331 |
| (0.3, 0, −0.2) | −0.8780 | −0.8649 | −0.8605 | 1.3758 | 1.4032 | 1.6310 |
| (0, 0.5, 0.5) | −0.9224 | −0.8786 | −0.8625 | 1.1693 | 1.2331 | 1.6578 |
| (0, 0.5, 0.4) | −0.9224 | −0.8787 | −0.8630 | 1.1711 | 1.2350 | 1.6559 |
| (0, 0.5, 0.3) | −0.9226 | −0.8786 | −0.8639 | 1.1762 | 1.2402 | 1.6517 |

BoltzTraP2 returned −0.7224 eV for the valence band's top and 0.9678 eV for the conduction band's bottom. Their difference is a gap of 1.690 eV, against 1.692 eV in the run that relaxed the cell, which had rVV10 and other settings. A semilocal gap is too narrow, and a hybrid functional widens it by mixing in exact exchange. In separate runs in our DFT code, the dielectric-dependent hybrid of r²SCAN made this state's gap 3.943 eV wider than r²SCAN did, so for transport the two sides were moved that much further apart. That matters only for carriers that heat excites across it, and leaves the masses as they are.

A series can swing between its points, so 40 further k-points beside the edges were calculated and kept out of the fit:

| k | V1 calculated | V1 fitted | C1 calculated | C1 fitted |
| --- | --- | --- | --- | --- |
| (0.003, −0.012, 0.096) | −0.7581 | −0.7582 | 0.9789 | 0.9791 |
| (−0.016, −0.009, 0.111) | −0.7587 | −0.7591 | 0.9801 | 0.9803 |
| (−0.01, 0.032, 0.072) | −0.7589 | −0.7594 | 0.9808 | 0.9812 |
| (−0.041, 0.059, 0.123) | −0.7602 | −0.7650 | 0.9898 | 0.9914 |
| (0.003, −0.012, 0.196) | −0.7582 | −0.7580 | 0.9757 | 0.9758 |
| (−0.016, −0.009, 0.211) | −0.7587 | −0.7589 | 0.9768 | 0.9770 |
| (−0.01, 0.032, 0.172) | −0.7587 | −0.7593 | 0.9785 | 0.9789 |
| (−0.041, 0.059, 0.223) | −0.7600 | −0.7649 | 0.9872 | 0.9888 |
| (0.003, −0.012, 0.296) | −0.7580 | −0.7579 | 0.9719 | 0.9721 |
| (−0.016, −0.009, 0.311) | −0.7586 | −0.7588 | 0.9731 | 0.9733 |
| (−0.01, 0.032, 0.272) | −0.7587 | −0.7591 | 0.9748 | 0.9753 |
| (−0.041, 0.059, 0.323) | −0.7600 | −0.7649 | 0.9833 | 0.9851 |
| (0.003, −0.012, 0.396) | −0.7579 | −0.7580 | 0.9690 | 0.9691 |
| (−0.016, −0.009, 0.411) | −0.7586 | −0.7589 | 0.9702 | 0.9704 |
| (−0.01, 0.032, 0.372) | −0.7587 | −0.7591 | 0.9712 | 0.9717 |
| (−0.041, 0.059, 0.423) | −0.7601 | −0.7649 | 0.9799 | 0.9816 |
| (0.003, −0.012, 0.496) | −0.7579 | −0.7580 | 0.9679 | 0.9680 |
| (−0.016, −0.009, −0.489) | −0.7587 | −0.7589 | 0.9692 | 0.9694 |
| (−0.01, 0.032, 0.472) | −0.7587 | −0.7592 | 0.9689 | 0.9694 |
| (−0.041, 0.059, −0.477) | −0.7600 | −0.7649 | 0.9780 | 0.9798 |
| (0.403, 0.155, −0.004) | −0.7347 | −0.7366 | 1.5012 | 1.5019 |
| (0.384, 0.158, 0.011) | −0.7398 | −0.7401 | 1.4863 | 1.4838 |
| (0.39, 0.199, −0.028) | −0.7369 | −0.7317 | 1.5032 | 1.5009 |
| (0.359, 0.226, 0.023) | −0.7433 | −0.7340 | 1.4751 | 1.4696 |
| (0.403, 0.155, 0.096) | −0.7348 | −0.7367 | 1.5016 | 1.5024 |
| (0.384, 0.158, 0.111) | −0.7398 | −0.7402 | 1.4869 | 1.4841 |
| (0.39, 0.199, 0.072) | −0.7370 | −0.7318 | 1.5039 | 1.5015 |
| (0.359, 0.226, 0.123) | −0.7433 | −0.7341 | 1.4755 | 1.4698 |
| (−0.497, −0.012, −0.004) | −0.7224 | −0.7225 | 1.5345 | 1.5348 |
| (0.484, −0.009, 0.011) | −0.7234 | −0.7236 | 1.5299 | 1.5327 |
| (0.49, 0.032, −0.028) | −0.7229 | −0.7241 | 1.5335 | 1.5349 |
| (0.459, 0.059, 0.023) | −0.7258 | −0.7316 | 1.5181 | 1.5252 |
| (−0.497, −0.012, 0.096) | −0.7225 | −0.7225 | 1.5348 | 1.5345 |
| (0.484, −0.009, 0.111) | −0.7233 | −0.7236 | 1.5285 | 1.5324 |
| (0.49, 0.032, 0.072) | −0.7230 | −0.7241 | 1.5323 | 1.5346 |
| (0.459, 0.059, 0.123) | −0.7258 | −0.7316 | 1.5170 | 1.5250 |
| (−0.497, −0.012, 0.196) | −0.7225 | −0.7226 | 1.5346 | 1.5340 |
| (0.484, −0.009, 0.211) | −0.7233 | −0.7237 | 1.5275 | 1.5319 |
| (0.49, 0.032, 0.172) | −0.7230 | −0.7241 | 1.5314 | 1.5342 |
| (0.459, 0.059, 0.223) | −0.7258 | −0.7316 | 1.5169 | 1.5251 |

Over all the bands, weighted by how near each level is to its edge, the root mean square miss is 3.0 meV. The series doesn't overshoot the calculated edges.

### Valleys and band edges

A valley is a minimum of a band's distance from the gap. Minima with a barrier of under 15 meV between them count as one valley, which is placed at a point of symmetry if it holds one, and its depth is that of its lowest point. These lie within 0.3 eV of their edge. Copies are those that symmetry makes, less any that are joined in that way, and more copies or bands hold more carriers at the same energy.

| Carriers | k | Depth (eV) | Copies | Bands |
| --- | --- | --- | --- | --- |
| holes | (0.5, 0, 0) | 0.000 | 1 | 2 |
| holes | (0, 0, 0.5) | 0.037 | 1 | 1 |
| holes | (0.24, 0.5, −0.031) | 0.047 | 2 | 1 |
| holes | (0.5, 0, 0.5) | 0.054 | 1 | 2 |
| holes | (−0.25, 0.5, 0.115) | 0.080 | 2 | 1 |
| holes | (0, 0, 0.5) | 0.081 | 1 | 1 |
| holes | (0.25, 0.5, 0.375) | 0.081 | 2 | 1 |
| holes | (0, 0, 0) | 0.083 | 1 | 1 |
| holes | (0, 0, 0.5) | 0.139 | 1 | 1 |
| holes | (0.219, −0.396, 0.344) | 0.146 | 2 | 1 |
| electrons | (0, 0, 0.5) | 0.000 | 1 | 1 |
| electrons | (0, 0.5, 0.5) | 0.265 | 1 | 1 |
| electrons | (0, 0, 0) | 0.295 | 1 | 1 |

The highest valence band is 0.17 eV wide among the calculated points, and the lowest conduction band 0.67 eV.

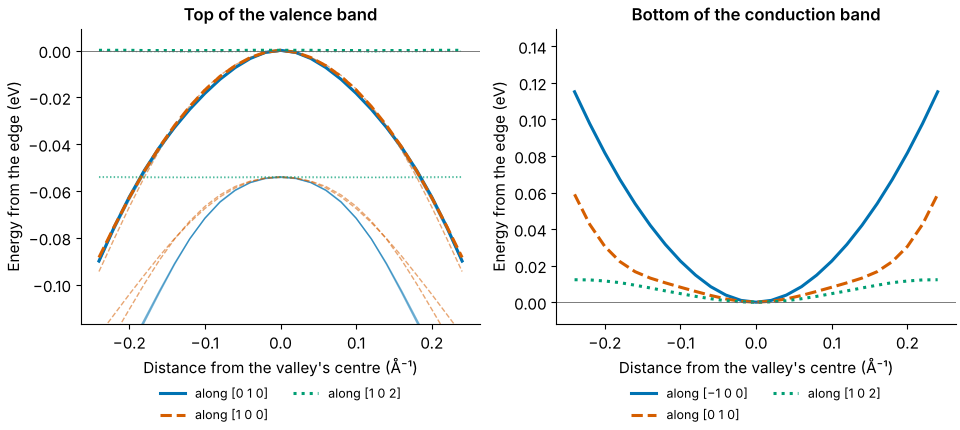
The interpolated bands of RbXeF3 (S3) near each edge, in r²SCAN, along the three principal axes of that side's conductivity. Thick lines are the band at the edge, and thin ones any of the next three that come into view. The two panels have their own scales.

The band at the holes' edge, in eV from that edge, through k = (0.5, 0, 0):

| Distance (Å⁻¹) | Along [0 1 0] | Along [1 0 0] | Along [1 0 2] |
| --- | --- | --- | --- |
| −0.24 | −0.0899 | −0.0884 | 0.0001 |
| −0.22 | −0.0755 | −0.0753 | 0.0001 |
| −0.20 | −0.0626 | −0.0629 | 0.0001 |
| −0.18 | −0.0512 | −0.0515 | 0.0000 |
| −0.16 | −0.0413 | −0.0412 | 0.0000 |
| −0.14 | −0.0328 | −0.0320 | 0.0000 |
| −0.12 | −0.0251 | −0.0239 | −0.0001 |
| −0.10 | −0.0183 | −0.0169 | 0.0000 |
| −0.08 | −0.0123 | −0.0111 | 0.0000 |
| −0.06 | −0.0073 | −0.0065 | 0.0000 |
| −0.04 | −0.0034 | −0.0030 | 0.0001 |
| −0.02 | −0.0008 | −0.0007 | 0.0001 |
| 0.00 | 0.0001 | 0.0001 | 0.0001 |
| 0.02 | −0.0008 | −0.0007 | 0.0001 |
| 0.04 | −0.0034 | −0.0030 | 0.0001 |
| 0.06 | −0.0073 | −0.0065 | 0.0000 |
| 0.08 | −0.0123 | −0.0111 | 0.0000 |
| 0.10 | −0.0183 | −0.0169 | 0.0000 |
| 0.12 | −0.0251 | −0.0239 | −0.0001 |
| 0.14 | −0.0328 | −0.0320 | 0.0000 |
| 0.16 | −0.0413 | −0.0412 | 0.0000 |
| 0.18 | −0.0512 | −0.0515 | 0.0000 |
| 0.20 | −0.0626 | −0.0629 | 0.0001 |
| 0.22 | −0.0755 | −0.0753 | 0.0001 |
| 0.24 | −0.0899 | −0.0884 | 0.0001 |

Its rise is its mean move away from the gap at ±0.04 Å⁻¹, and a parabola has m/mₑ = 3.81 eV Å² × k² over that rise. These masses are the fitted series' at this one point, and the next section's average over all the warm carriers.

| Along | Rise (meV) | Mass (mₑ) |
| --- | --- | --- |
| [0 1 0] | 3.50 | 1.7 |
| [1 0 0] | 3.10 | 2.0 |
| [1 0 2] | 0.00 | flat |

The band at the electrons' edge, in eV from that edge, through k = (0, 0, 0.5):

| Distance (Å⁻¹) | Along [−1 0 0] | Along [0 1 0] | Along [1 0 2] |
| --- | --- | --- | --- |
| −0.24 | 0.1151 | 0.0590 | 0.0123 |
| −0.22 | 0.0977 | 0.0426 | 0.0122 |
| −0.20 | 0.0817 | 0.0305 | 0.0116 |
| −0.18 | 0.0671 | 0.0222 | 0.0107 |
| −0.16 | 0.0539 | 0.0167 | 0.0093 |
| −0.14 | 0.0421 | 0.0132 | 0.0078 |
| −0.12 | 0.0316 | 0.0106 | 0.0062 |
| −0.10 | 0.0225 | 0.0082 | 0.0047 |
| −0.08 | 0.0148 | 0.0059 | 0.0032 |
| −0.06 | 0.0085 | 0.0037 | 0.0019 |
| −0.04 | 0.0039 | 0.0018 | 0.0008 |
| −0.02 | 0.0010 | 0.0005 | 0.0002 |
| 0.00 | 0.0000 | 0.0000 | 0.0000 |
| 0.02 | 0.0010 | 0.0005 | 0.0002 |
| 0.04 | 0.0039 | 0.0018 | 0.0008 |
| 0.06 | 0.0085 | 0.0037 | 0.0019 |
| 0.08 | 0.0148 | 0.0059 | 0.0032 |
| 0.10 | 0.0225 | 0.0082 | 0.0047 |
| 0.12 | 0.0316 | 0.0106 | 0.0062 |
| 0.14 | 0.0421 | 0.0132 | 0.0078 |
| 0.16 | 0.0539 | 0.0167 | 0.0093 |
| 0.18 | 0.0671 | 0.0222 | 0.0107 |
| 0.20 | 0.0817 | 0.0305 | 0.0116 |
| 0.22 | 0.0977 | 0.0426 | 0.0122 |
| 0.24 | 0.1151 | 0.0590 | 0.0123 |

Its rises and masses are found in the same way. A rise that is smaller than the fit's miss gives only a rough mass.

| Along | Rise (meV) | Mass (mₑ) |
| --- | --- | --- |
| [−1 0 0] | 3.90 | 1.6 |
| [0 1 0] | 1.80 | 3.4 |
| [1 0 2] | 0.80 | 7.6 |

### Effective masses

The mass that counts for conduction averages over every valley and band that the carriers occupy. With one time τ between collisions, σ = ne²τ/m, so the calculated σ/τ and n give the tensor 1/m without any knowledge of τ.

For holes at 300 K, BoltzTraP2 returned these densities and conductivities, with σ/τ in 10¹⁶ S/(m s):

| Fermi level into the band (eV) | Holes per cm³ | xx | xy | xz | yy | yz | zz |
| --- | --- | --- | --- | --- | --- | --- | --- |
| −0.300 | 1.11×10¹⁶ | 0.0000 | 0.0000 | −0.0002 | 0.0089 | 0.0000 | 0.0109 |
| −0.280 | 2.42×10¹⁶ | 0.0000 | 0.0000 | −0.0004 | 0.0193 | 0.0000 | 0.0236 |
| −0.260 | 5.25×10¹⁶ | 0.0000 | 0.0000 | −0.0009 | 0.0419 | 0.0000 | 0.0512 |
| −0.240 | 1.14×10¹⁷ | 0.0000 | 0.0000 | −0.0019 | 0.0909 | 0.0000 | 0.1111 |
| −0.220 | 2.47×10¹⁷ | 0.0001 | 0.0000 | −0.0042 | 0.1970 | 0.0000 | 0.2407 |
| −0.200 | 5.35×10¹⁷ | 0.0002 | 0.0000 | −0.0091 | 0.4270 | 0.0000 | 0.5218 |
| −0.180 | 1.16×10¹⁸ | 0.0004 | 0.0000 | −0.0198 | 0.9255 | 0.0000 | 1.1308 |
| −0.160 | 2.51×10¹⁸ | 0.0009 | 0.0000 | −0.0429 | 2.0052 | 0.0000 | 2.4500 |
| −0.140 | 5.44×10¹⁸ | 0.0020 | 0.0000 | −0.0930 | 4.3421 | 0.0000 | 5.3055 |
| −0.120 | 1.18×10¹⁹ | 0.0043 | 0.0000 | −0.2011 | 9.3917 | 0.0000 | 11.4754 |
| −0.100 | 2.54×10¹⁹ | 0.0094 | 0.0000 | −0.4340 | 20.2626 | 0.0000 | 24.7584 |
| −0.080 | 5.47×10¹⁹ | 0.0201 | 0.0000 | −0.9313 | 43.4834 | 0.0000 | 53.1327 |

Between those rows, the 1.0×10¹⁷ holes per cm³ of a net doping of 10¹⁷ have this σ/τ, in the same unit:

```
    0.000037     0.000000    -0.001711
    0.000000     0.079886     0.000000
   -0.001711     0.000000     0.097609
```

Dividing by ne²/mₑ = 0.2818, also in that unit, gives 1/m in 1/mₑ:

```
    0.00013     0.00000    -0.00607
    0.00000     0.28349     0.00000
   -0.00607     0.00000     0.34638
```

Its principal masses are 2.9 along [0 1 0], 3.5 along [1 0 0] and over 30 along [1 0 2]. The conductivity mass of grains side by side is their harmonic mean, 4.76 mₑ. The Fermi level lies 0.243 eV from the edge, inside the gap, where one parabolic band of free electrons would hold 2.05×10¹⁵ per cm³. The density-of-states mass is therefore (1.00×10¹⁷/2.05×10¹⁵)^(2/3) = 13.4 mₑ.

With four different tenths of the k-points left out of the fit, though never the two at the edges, the conductivity mass is 4.769, 4.769, 4.767 and 4.762. Its largest change, 0.0074 mₑ, is taken as the error from the sampling.

For electrons at 300 K, BoltzTraP2 returned these densities and conductivities, with σ/τ in 10¹⁶ S/(m s):

| Fermi level into the band (eV) | Electrons per cm³ | xx | xy | xz | yy | yz | zz |
| --- | --- | --- | --- | --- | --- | --- | --- |
| −0.250 | 1.15×10¹⁶ | 0.0007 | 0.0000 | −0.0003 | 0.0175 | 0.0000 | 0.0108 |
| −0.230 | 2.49×10¹⁶ | 0.0015 | 0.0000 | −0.0007 | 0.0380 | 0.0000 | 0.0234 |
| −0.210 | 5.41×10¹⁶ | 0.0032 | 0.0000 | −0.0015 | 0.0823 | 0.0000 | 0.0507 |
| −0.190 | 1.17×10¹⁷ | 0.0070 | 0.0000 | −0.0032 | 0.1785 | 0.0000 | 0.1099 |
| −0.170 | 2.54×10¹⁷ | 0.0152 | 0.0000 | −0.0069 | 0.3868 | 0.0000 | 0.2383 |
| −0.150 | 5.50×10¹⁷ | 0.0328 | 0.0000 | −0.0150 | 0.8378 | 0.0000 | 0.5162 |
| −0.130 | 1.19×10¹⁸ | 0.0710 | 0.0000 | −0.0323 | 1.8134 | 0.0000 | 1.1178 |
| −0.110 | 2.57×10¹⁸ | 0.1529 | 0.0000 | −0.0698 | 3.9176 | 0.0000 | 2.4172 |
| −0.090 | 5.54×10¹⁸ | 0.3273 | 0.0000 | −0.1498 | 8.4309 | −0.0001 | 5.2130 |
| −0.070 | 1.18×10¹⁹ | 0.6907 | 0.0001 | −0.3182 | 17.9968 | −0.0002 | 11.1780 |
| −0.050 | 2.49×10¹⁹ | 1.4155 | 0.0001 | −0.6612 | 37.7798 | −0.0004 | 23.6853 |
| −0.030 | 5.06×10¹⁹ | 2.7436 | 0.0003 | −1.3186 | 76.7773 | −0.0010 | 49.0328 |
| −0.010 | 9.76×10¹⁹ | 4.8339 | 0.0005 | −2.4583 | 147.3890 | −0.0026 | 97.3649 |

Between those rows, the 1.0×10¹⁷ electrons per cm³ of a net doping of 10¹⁷ have this σ/τ, in the same unit:

```
    0.005974     0.000001    -0.002720
    0.000001     0.152326    -0.000001
   -0.002720    -0.000001     0.093821
```

Dividing by ne²/mₑ = 0.2818, also in that unit, gives 1/m in 1/mₑ:

```
    0.02120     0.00000    -0.00965
    0.00000     0.54056     0.00000
   -0.00965     0.00000     0.33294
```

Its principal masses are 1.8 along [1 0 0], 3.0 along [0 1 0] and over 30 along [1 0 2]. The conductivity mass of grains side by side is their harmonic mean, 3.35 mₑ. The Fermi level lies 0.194 eV from the edge, inside the gap, where one parabolic band of free electrons would hold 1.38×10¹⁶ per cm³. The density-of-states mass is therefore (1.00×10¹⁷/1.38×10¹⁶)^(2/3) = 3.75 mₑ.

With four different tenths of the k-points left out of the fit, though never the two at the edges, the conductivity mass is 3.350, 3.352, 3.353 and 3.353. Its largest change, 0.0032 mₑ, is taken as the error from the sampling. BoltzTraP2's four fits and sums, for both carriers, took 58 s on 4 CPUs (AMD EPYC).

Hotter carriers reach further from the edge, where a band is no longer a parabola and other valleys begin:

| Carriers | T (K) | Lightest | Middle | Heaviest | Conductivity mass | Density-of-states mass |
| --- | --- | --- | --- | --- | --- | --- |
| holes | 300 | 2.89 | 3.53 | over 30 | 4.76 | 13.4 |
| holes | 600 | 4.66 | 5.69 | over 30 | 7.69 | 13.8 |
| holes | 900 | 6.87 | 8.37 | over 30 | 11.3 | 13.6 |
| electrons | 300 | 1.85 | 3.00 | over 30 | 3.35 | 3.75 |
| electrons | 600 | 1.95 | 2.52 | over 30 | 3.26 | 3.06 |
| electrons | 900 | 2.10 | 2.54 | over 30 | 3.42 | 2.71 |

### The undoped crystal

A band holds carriers as N = 2(m kT/2πħ²)^(3/2) levels at its edge would, with m the density-of-states mass above. Heat then excites nᵢ = √(N_c N_v) exp(−E_g/2kT) of each kind. The gap is 1.690 + 3.943 = 5.633 eV, with the correction from the dielectric-dependent hybrid of r²SCAN, and is kept at its value for atoms at rest. Hybrids differ in how much exact exchange they mix in, and so in the gap. In the calculation of this polymorph's optics, HSE06 widens it by 3.115 − 1.690 = 1.425 eV. That would multiply nᵢ at 300 K by exp((3.943 − 1.425) eV/2kT), which is about 1.4×10²¹, and shows how uncertain nᵢ is.

| T (K) | N_c (per cm³) | N_v (per cm³) | E_g/2kT | nᵢ (per cm³) | Fermi level above the valence top (eV) |
| --- | --- | --- | --- | --- | --- |
| 300 | 1.82×10²⁰ | 1.22×10²¹ | 108.95 | 2.28×10⁻²⁷ | 2.841 |
| 600 | 3.79×10²⁰ | 3.66×10²¹ | 54.48 | 0.00259 | 2.875 |
| 900 | 5.81×10²⁰ | 6.53×10²¹ | 36.32 | 3.29×10⁵ | 2.910 |

### Limits

A mass's error bar is its largest change when a tenth of the k-points is left out of the fit. That covers the sampling alone, and not the functional or the model. Two of the holes' bands meet within 0.1 eV of the edge. The series rounds such a crossing, which can move the mass by more than its error bar. Spin–orbit coupling is left out of S3, though heavy elements make up much of a band edge in the run that relaxed the cell, so that side's mass is uncertain. No Boltzmann mobility is given for holes. The holes' conductivity mass is over 3 electron masses, so they would go only about an atomic spacing between collisions, and band transport doesn't describe them. No Boltzmann mobility is given for electrons. The electrons' conductivity mass is over 3 electron masses, so they would go only about an atomic spacing between collisions, and band transport doesn't describe them. Whether the crystal can be doped is a question for its defects.

## Thermoelectric transport in RbXeF3 (S3)

The bands are VASP's, in r²SCAN, with a Hubbard U where the polymorph has one.

The values are those of state S3, which stands for the polymorph. The bands, and any rates of scattering, are those of the calculation of the carriers.

### From the bands alone

The Seebeck coefficient S is the mean entropy that a carrier takes with it, over its charge. It depends on how the time between collisions changes with energy, and not on its size, so with few carriers, all of one kind, the bands nearly settle it. Rigid bands are filled to each doping. Two simple models show how much it hangs on the scattering: one time for all carriers, and a rate in proportion to the density of states, as sound waves give. σ/τ is the conductivity for each second of that one time. A mean S is tr(σS)/tr σ, in which each direction counts by its conductivity, so off-diagonal terms can put it outside the three entries shown. The second model's rate can turn the sign of S, which is that model's doing and no prediction. Where heat excites about as many carriers as the doping gives, electrons and holes cancel in S, which then hangs on the gap and on the ratio of their times.

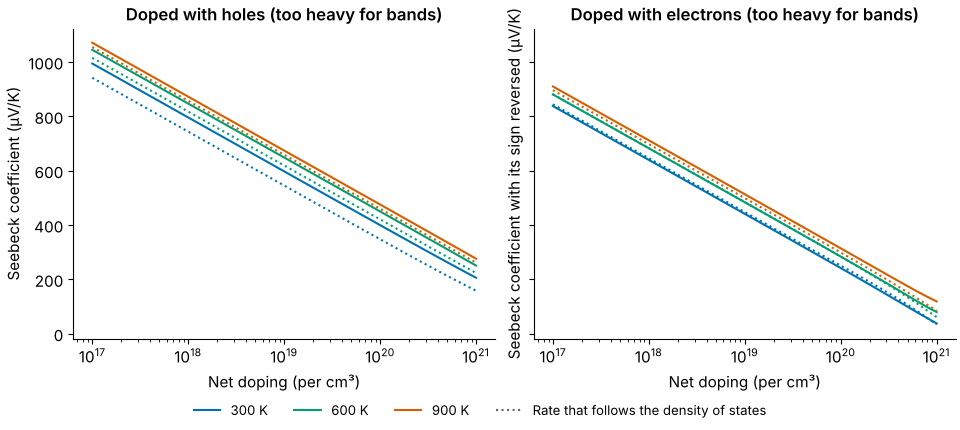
The Seebeck coefficient of RbXeF3 (S3) from its bands alone, for grains side by side. Solid lines give every carrier the same time between collisions, and dotted ones a rate of scattering in proportion to the density of states. Where the carriers are too heavy for bands, the values are only formal.

With holes, which are too heavy for band transport, so that these are formal values, BoltzTraP2's sums give the following, with S in μV/K:

| T (K) | Net doping per cm³ | Fermi level into the band (eV) | S xx | S yy | S zz | Mean S | Mean S in the second model | σ/τ (S/(m s)) |
| --- | --- | --- | --- | --- | --- | --- | --- | --- |
| 300 | 10¹⁷ | −0.243 | +1085 | +994 | +995 | +994 | +942 | 5.92×10¹⁴ |
| 300 | 3×10¹⁷ | −0.215 | +994 | +899 | +900 | +900 | +847 | 1.78×10¹⁵ |
| 300 | 10¹⁸ | −0.184 | +892 | +796 | +796 | +796 | +744 | 5.92×10¹⁵ |
| 300 | 3×10¹⁸ | −0.155 | +801 | +701 | +702 | +701 | +649 | 1.77×10¹⁶ |
| 300 | 10¹⁹ | −0.124 | +697 | +597 | +598 | +598 | +545 | 5.91×10¹⁶ |
| 300 | 3×10¹⁹ | −0.096 | +603 | +503 | +503 | +503 | +451 | 1.77×10¹⁷ |
| 300 | 10²⁰ | −0.064 | +501 | +400 | +400 | +400 | +348 | 5.87×10¹⁷ |
| 300 | 3×10²⁰ | −0.034 | +412 | +306 | +306 | +306 | +255 | 1.73×10¹⁸ |
| 300 | 10²¹ | +0.001 | +322 | +206 | +206 | +206 | +158 | 5.47×10¹⁸ |
| 600 | 10¹⁷ | −0.543 | +1200 | +1045 | +1045 | +1045 | +1015 | 3.67×10¹⁴ |
| 600 | 3×10¹⁷ | −0.486 | +1106 | +951 | +950 | +950 | +921 | 1.10×10¹⁵ |
| 600 | 10¹⁸ | −0.424 | +1003 | +847 | +847 | +847 | +817 | 3.67×10¹⁵ |
| 600 | 3×10¹⁸ | −0.367 | +908 | +752 | +752 | +752 | +723 | 1.10×10¹⁶ |
| 600 | 10¹⁹ | −0.305 | +804 | +649 | +648 | +648 | +619 | 3.67×10¹⁶ |
| 600 | 3×10¹⁹ | −0.248 | +710 | +554 | +554 | +554 | +524 | 1.10×10¹⁷ |
| 600 | 10²⁰ | −0.186 | +606 | +450 | +450 | +450 | +421 | 3.65×10¹⁷ |
| 600 | 3×10²⁰ | −0.128 | +511 | +355 | +355 | +355 | +326 | 1.08×10¹⁸ |
| 600 | 10²¹ | −0.062 | +407 | +251 | +251 | +251 | +223 | 3.47×10¹⁸ |
| 900 | 10¹⁷ | −0.860 | +1203 | +1071 | +1071 | +1071 | +1055 | 2.49×10¹⁴ |
| 900 | 3×10¹⁷ | −0.775 | +1109 | +976 | +976 | +976 | +960 | 7.47×10¹⁴ |
| 900 | 10¹⁸ | −0.681 | +1005 | +873 | +872 | +872 | +857 | 2.49×10¹⁵ |
| 900 | 3×10¹⁸ | −0.596 | +910 | +778 | +778 | +778 | +762 | 7.47×10¹⁵ |
| 900 | 10¹⁹ | −0.503 | +806 | +674 | +674 | +674 | +658 | 2.49×10¹⁶ |
| 900 | 3×10¹⁹ | −0.417 | +712 | +579 | +579 | +579 | +564 | 7.46×10¹⁶ |
| 900 | 10²⁰ | −0.324 | +608 | +476 | +475 | +475 | +460 | 2.48×10¹⁷ |
| 900 | 3×10²⁰ | −0.238 | +513 | +381 | +381 | +381 | +365 | 7.37×10¹⁷ |
| 900 | 10²¹ | −0.141 | +408 | +276 | +276 | +276 | +262 | 2.38×10¹⁸ |

With four different tenths of the k-points left out of the fit, the mean S at 300 K and 10¹⁹ holes per cm³ is +597.4, +597.6, +597.5 and +597.5.

With electrons, which are too heavy for band transport, so that these are formal values, BoltzTraP2's sums give the following, with S in μV/K:

| T (K) | Net doping per cm³ | Fermi level into the band (eV) | S xx | S yy | S zz | Mean S | Mean S in the second model | σ/τ (S/(m s)) |
| --- | --- | --- | --- | --- | --- | --- | --- | --- |
| 300 | 10¹⁷ | −0.194 | −752 | −825 | −865 | −838 | −844 | 8.40×10¹⁴ |
| 300 | 3×10¹⁷ | −0.166 | −658 | −730 | −771 | −743 | −749 | 2.52×10¹⁵ |
| 300 | 10¹⁸ | −0.135 | −554 | −626 | −667 | −640 | −646 | 8.41×10¹⁵ |
| 300 | 3×10¹⁸ | −0.106 | −459 | −532 | −572 | −545 | −551 | 2.52×10¹⁶ |
| 300 | 10¹⁹ | −0.074 | −355 | −428 | −468 | −441 | −448 | 8.42×10¹⁶ |
| 300 | 3×10¹⁹ | −0.045 | −260 | −333 | −373 | −346 | −353 | 2.53×10¹⁷ |
| 300 | 10²⁰ | −0.009 | −155 | −228 | −266 | −242 | −251 | 8.53×10¹⁷ |
| 300 | 3×10²⁰ | +0.034 | −60 | −133 | −163 | −145 | −154 | 2.64×10¹⁸ |
| 300 | 10²¹ | +0.139 | −7 | −44 | −31 | −38 | −34 | 9.02×10¹⁸ |
| 600 | 10¹⁷ | −0.426 | −804 | −874 | −891 | −881 | −881 | 8.64×10¹⁴ |
| 600 | 3×10¹⁷ | −0.369 | −709 | −780 | −797 | −786 | −787 | 2.59×10¹⁵ |
| 600 | 10¹⁸ | −0.307 | −606 | −676 | −693 | −682 | −683 | 8.64×10¹⁵ |
| 600 | 3×10¹⁸ | −0.250 | −511 | −581 | −598 | −588 | −588 | 2.59×10¹⁶ |
| 600 | 10¹⁹ | −0.187 | −407 | −478 | −494 | −484 | −484 | 8.65×10¹⁶ |
| 600 | 3×10¹⁹ | −0.129 | −312 | −383 | −399 | −389 | −389 | 2.60×10¹⁷ |
| 600 | 10²⁰ | −0.062 | −208 | −278 | −293 | −284 | −284 | 8.67×10¹⁷ |
| 600 | 3×10²⁰ | +0.009 | −114 | −183 | −192 | −186 | −183 | 2.61×10¹⁸ |
| 600 | 10²¹ | +0.133 | −35 | −82 | −77 | −80 | −61 | 8.12×10¹⁸ |
| 900 | 10¹⁷ | −0.672 | −841 | −904 | −919 | −910 | −896 | 8.24×10¹⁴ |
| 900 | 3×10¹⁷ | −0.587 | −746 | −810 | −824 | −815 | −801 | 2.47×10¹⁵ |
| 900 | 10¹⁸ | −0.494 | −643 | −706 | −720 | −712 | −698 | 8.24×10¹⁵ |
| 900 | 3×10¹⁸ | −0.408 | −548 | −611 | −626 | −617 | −603 | 2.47×10¹⁶ |
| 900 | 10¹⁹ | −0.314 | −444 | −507 | −522 | −513 | −499 | 8.23×10¹⁶ |
| 900 | 3×10¹⁹ | −0.228 | −350 | −413 | −427 | −418 | −404 | 2.47×10¹⁷ |
| 900 | 10²⁰ | −0.130 | −246 | −309 | −322 | −314 | −299 | 8.20×10¹⁷ |
| 900 | 3×10²⁰ | −0.031 | −153 | −213 | −226 | −219 | −200 | 2.43×10¹⁸ |
| 900 | 10²¹ | +0.114 | −67 | −111 | −128 | −119 | −85 | 7.47×10¹⁸ |

With four different tenths of the k-points left out of the fit, the mean S at 300 K and 10¹⁹ electrons per cm³ is −441.0, −441.0, −441.1 and −441.1.

### Limits

The error bar on a Seebeck coefficient from the bands alone is its largest change when a tenth of the k-points is left out of the fit. That covers the sampling alone, and not the functional or the model. Two of the holes' bands meet within 0.1 eV of the edge. The series rounds such a crossing, which can move the mass by more than its error bar. Spin–orbit coupling is left out of S3, though heavy elements make up much of a band edge in the run that relaxed the cell, so that side's mass is uncertain. No power factor is given for holes. The holes' conductivity mass is over 3 electron masses, so they would go only about an atomic spacing between collisions, and band transport doesn't describe them. No power factor is given for electrons. The electrons' conductivity mass is over 3 electron masses, so they would go only about an atomic spacing between collisions, and band transport doesn't describe them. The holes are so heavy that they may hop, and the Seebeck coefficient of a band then doesn't apply. The electrons are so heavy that they may hop, and the Seebeck coefficient of a band then doesn't apply. The bands are taken as rigid, and as they are at 0 K. Whether the crystal can be doped so far, or survives these temperatures, isn't decided here.
